# Simulated properties of Na4MnSiPt2Pb4CSeF36, polymorph F2

The nominal charges in Na4MnSiPt2Pb4CSeF36 are Na +1, Mn +4, Si +4, Pt +4, Pb +2, C +4, Se +4 and F -1. A structure search gave the polymorphs and their orderings their names. “The learned potential” is the interatomic potential of that search. Our DFT code, like VASP, is a plane-wave DFT code. r²SCAN+EpsX is a hybrid whose share of exact exchange is set by the crystal's calculated ε∞. These logs supplement a report on the compound, whose other calculations supply the inputs that aren't derived here.

F2-1, one ordering of polymorph F2, as relaxed in r²SCAN+rVV10 with no U, in fractional coordinates:
P1; a 8.242, b 9.085, c 9.221, α 88.4, β 88.9, γ 83.4
Na 0.073 0.849 0.993
Na 0.621 0.333 0.460
Na 0.195 0.372 0.459
Na 0.654 0.830 0.015
Mn 0.327 0.093 0.241
Si 0.686 0.069 0.721
Pt 0.960 0.644 0.291
Pt 0.395 0.582 0.761
Pb 0.075 0.949 0.564
Pb 0.555 0.741 0.435
Pb 0.286 0.181 0.828
Pb 0.371 0.530 0.143
C 0.905 0.488 0.808
Se 0.737 0.179 0.109
F 0.905 0.413 0.686
F 0.780 0.540 0.366
F 0.648 0.366 0.175
F 0.128 0.157 0.306
F 0.599 0.958 0.611
F 0.578 0.524 0.631
F 0.829 0.928 0.767
F 0.807 0.125 0.582
F 0.919 0.629 0.776
F 0.769 0.478 0.883
F 0.089 0.460 0.238
F 0.051 0.614 0.482
F 0.248 0.995 0.096
F 0.325 0.939 0.373
F 0.318 0.740 0.623
F 0.266 0.439 0.677
F 0.847 0.995 0.077
F 0.776 0.144 0.289
F 0.559 0.023 0.862
F 0.538 0.210 0.674
F 0.334 0.248 0.113
F 0.414 0.204 0.373
F 0.528 0.717 0.187
F 0.414 0.517 0.388
F 0.881 0.680 0.092
F 0.837 0.827 0.353
F 0.031 0.430 0.888
F 0.169 0.172 0.601
F 0.524 0.716 0.852
F 0.467 0.419 0.895
F 0.770 0.181 0.833
F 0.145 0.743 0.221
F 0.917 0.251 0.080
F 0.221 0.646 0.899
F 0.162 0.963 0.798
F 0.535 0.021 0.183
Na has 6 to 8 F at 2.18–2.65 Å; Mn has 6 F at 1.77–1.84 Å; Si has 6 F at 1.67–1.73 Å; Pt has 6 F at 1.93–1.96 Å; Pb has 5 to 8 F at 2.29–2.76 Å (uncounted ones from 2.74); Se has 4 F at 1.70–1.88 Å; C has 4 F at 1.31–1.34 Å.
By those neighbours, the Na polyhedra share edges with one another and form isolated groups; no two Mn share an anion; no two Si share an anion; no two Pt share an anion; the Pb polyhedra share corners and edges with one another and form chains; no two Se share an anion; no two C share an anion. All the bonds between cations and anions together form isolated groups and a three-dimensional network.

A calculation below may use another cell or other axes, or relax the structure again.

## Magnetism of Na4MnSiPt2Pb4CSeF36, polymorph F2

These runs look for the magnetic ground state. They fix a Hubbard U, try several fillings of the open shells, and go on to compare spin orders where there are any to compare.

Starting structure, polymorph F2 (state F2-1), as r²SCAN+rVV10 relaxed it
atoms  volume (Å³ an atom)
50     13.713

Our DFT code, linear response in r²SCAN+U, polymorph F2, in a first state, with U in = Mn 4.0 eV, Pt 4.0 eV, cell repeated 1×1×1
Crystal: 50 atoms, lattice volume = 685.667 Å³
Mn (atom 42 and its equivalents): n₀ = 4.7016, χ₀ = -0.2709 eV⁻¹, χ = -0.1087 eV⁻¹, U = 5.510 eV
Pt (atom 44 and its equivalents): n₀ = 7.6536, χ₀ = -0.1855 eV⁻¹, χ = -0.1145 eV⁻¹, U = 3.343 eV
Pt (atom 45 and its equivalents): n₀ = 7.6385, χ₀ = -0.1843 eV⁻¹, χ = -0.1138 eV⁻¹, U = 3.362 eV

Our DFT code, linear response in r²SCAN+U, polymorph F2, in the lowest state of the search below, with U in = Mn 5.51 eV, Pt 3.35 eV, cell repeated 1×1×1
Crystal: 50 atoms, lattice volume = 685.667 Å³
Mn (atom 42 and its equivalents): n₀ = 4.6694, χ₀ = -0.2577 eV⁻¹, χ = -0.1056 eV⁻¹, U = 5.593 eV
Pt (atom 44 and its equivalents): n₀ = 7.6565, χ₀ = -0.1859 eV⁻¹, χ = -0.1149 eV⁻¹, U = 3.322 eV
Pt (atom 45 and its equivalents): n₀ = 7.6418, χ₀ = -0.1847 eV⁻¹, χ = -0.1142 eV⁻¹, U = 3.342 eV

U by element, polymorph F2. The U used comes from the state before the last search, as the mean over that element's sites, and the last column is how far it moves when recalculated in that search's lowest state
element  U used (eV)  from             change (eV)
Mn       5.51         linear response  0.08
Pt       3.35         linear response  -0.02

Occupation-matrix control in r²SCAN+U, polymorph F2, Mn with 3 electrons: 12 of 12 starts converged, and the lowest 10 end within 1 meV an ion of each other
above lowest (eV an ion)  gap (eV)  moments (μB)
0.0000                    2.03      Mn +2.63 Pt +0.00,+0.00

Occupation-matrix control in r²SCAN+U, polymorph F2, Pt with 6 electrons: 9 of 9 starts converged, and the lowest 9 end within 1 meV an ion of each other
above lowest (eV an ion)  gap (eV)  moments (μB)
0.0000                    2.03      Mn +2.64 Pt +0.00,+0.00

U-ramping in r²SCAN+U, polymorph F2
share of U  E (eV)         gap (eV)
0           -118152.3339   2.204
0.1         -118151.62958  2.214
0.2         -118150.92899  2.219
0.4         -118149.53927  2.206
0.6         -118148.16538  2.169
0.8         -118146.808    2.111
1           -118145.46797  2.033

The routes to the ground state at that U, polymorph F2. Each is named for its start, which the run is free to leave. The fillings tried have the nominal charge's count of electrons, or one within an electron of it. Where none of them beat the state that the search began with, an element's lowest filling is that state's
route                          E (eV)         gap (eV)  moments (μB)
lowest of all                  -118145.46799  2.028     Mn +2.63 Pt +0.00,+0.00
each element's lowest filling  -118145.46799  2.027     Mn +2.64 Pt +0.00,+0.00
Our code's search              -118145.46799  2.028     Mn +2.63 Pt +0.00,+0.00
U-ramping                      -118145.46797  2.033     Mn +2.63 Pt +0.00,+0.00

The state that goes on, after relaxation of the cell and atoms in r²SCAN+U+D4, polymorph F2
state      atoms  volume (Å³ an atom)  space group  E (eV)         gap (eV)  moments (μB)
filling 1  50     13.989               P1           -118147.92488  1.867     Mn +2.68 Pt +0.00,+0.00

The primitive cell to which the supercells and wavevectors below refer, and its spins, polymorph F2
a =   8.3112  -0.0010   0.0297  (Å; length 8.311)
b =   1.0695   9.0785  -0.0146  (Å; length 9.141)
c =   0.2004   0.2211   9.2702  (Å; length 9.275)
element  fractional position   moment (μB)
Mn       0.3270 0.0941 0.2419  +2.68

Collinear spin orders in r²SCAN+U, polymorph F2: the lowest 7 of 7, each against parallel spins in its own supercell (rows of the matrix on the primitive cell)
supercell    spins  above parallel (meV a primitive cell)  gap (eV)
100/020/001  ud     -0.020                                 1.91
110/020/001  ud     -0.004                                 1.89
100/011/002  ud     -0.000                                 1.91
101/011/002  ud     0.001                                  1.89
200/010/001  ud     0.001                                  1.88
100/010/002  ud     0.002                                  1.90
101/010/002  ud     0.007                                  1.89

The order that is called the lowest from here on, polymorph F2
uu in 100/010/002
It lies 0.020 meV a primitive cell above ud in 100/020/001, and is taken because a near-tie goes to the earlier supercell in a fixed list, and to parallel spins.

Heisenberg fit, E = −Σ J s·s′ over pairs of unit spins within 13.3 Å, polymorph F2: 7 orders, rms energy 0.008 meV, rms miss of an order that is left out 0.008 meV
pair   distance (Å)  pairs a cell  J (meV)         error (meV)
Mn–Mn  8.31–8.31     1             not determined
Mn–Mn  9.14–9.14     1             not determined
Mn–Mn  9.27–9.28     1             not determined
Mn–Mn  11.61–11.61   1             not determined
Mn–Mn  12.30–12.30   1             not determined
Mn–Mn  12.61–12.61   1             not determined
Mn–Mn  12.86–12.86   1             not determined
Mn–Mn  13.05–13.05   1             not determined
Mn–Mn  13.18–13.18   1             not determined

Our DFT code, HSE06, polymorph F2, the lowest order, run in supercell 100/010/002
Crystal: 100 atoms, lattice volume = 1398.914 Å³
Magnetization: 6.0000 μB (422.0000 up, 416.0000 down)
Absolute magnetization: 6.7439 μB (∫|ρ↑−ρ↓|, with the PAW one-centre terms)
E sigma→0 (E₀):  -235993.956188 eV

Our DFT code, HSE06, polymorph F2, a rival (ud in 100/010/002), run in supercell 100/010/002
Crystal: 100 atoms, lattice volume = 1398.914 Å³
Magnetization: 0.0000 μB (419.0000 up, 419.0000 down)
Absolute magnetization: 6.7446 μB (∫|ρ↑−ρ↓|, with the PAW one-centre terms)
E sigma→0 (E₀):  -235993.956189 eV

That rival above the lowest order, polymorph F2. It is the closest among the orders that fit one supercell with the lowest, kept their moments before the hybrid and differ from it in the fitted pairs' alignments. The hybrid's difference is rounded to a hundredth of a meV
functional  meV a primitive cell
r²SCAN+U    0.002
HSE06       -0.000
other orders that lie below that rival in r²SCAN+U and weren't run in HSE06: 5, the nearest within 0.000 meV of the lowest

No Monte Carlo for polymorph F2, as the fit doesn't determine the couplings: the orders' rms energy is under a tenth of a meV
range of the orders' energies, a spin, over k_B (K): 0.307

The lowest order after its own relaxation in r²SCAN+U+D4, polymorph F2. A supercell has its own k-mesh, so this energy doesn't compare with the primitive cell's
state         atoms  volume (Å³ an atom)  space group  E (eV)         gap (eV)  moments (μB)
lowest order  100    13.989               P1           -236295.84977  1.867     Mn +2.68,+2.68 Pt +0.00,+0.00,+0.00,+0.00



Our DFT code, the lowest of the runs with spin–orbit coupling, polymorph F2. Fully relativistic potentials give this energy a zero of its own.
r²SCAN+U gives a shell that isn't half full too little orbital moment, in an f shell by several times, so its orbital and total moments here are unreliable
Magnetization: |M| = 5.9976 μB,  M = (-1.3655, +5.4937, -1.9813) μB
E sigma→0 (E₀):  -235909.488011 eV
--- Hubbard shell moments (per corrected site; Tr N in electrons; μ in μ_B) ---
  shell 0 (Mn): Tr N=4.6657  μ_S=(-0.6987, +2.8134, -1.0141)  μ_L=(+0.0043, -0.0157, +0.0047)  μ=(-0.6944, +2.7977, -1.0094)
  shell 1 (Pt): Tr N=7.6186  μ_S=(-0.0000, +0.0002, -0.0001)  μ_L=(-0.0001, +0.0000, -0.0001)  μ=(-0.0001, +0.0002, -0.0002)
  shell 2 (Pt): Tr N=7.6039  μ_S=(-0.0000, +0.0001, +0.0000)  μ_L=(-0.0000, +0.0000, +0.0000)  μ=(-0.0001, +0.0001, +0.0001)
  shell 3 (Mn): Tr N=4.6657  μ_S=(-0.6987, +2.8134, -1.0141)  μ_L=(+0.0043, -0.0157, +0.0047)  μ=(-0.6944, +2.7977, -1.0094)
  shell 4 (Pt): Tr N=7.6186  μ_S=(-0.0000, +0.0002, -0.0001)  μ_L=(-0.0001, +0.0000, -0.0001)  μ=(-0.0001, +0.0002, -0.0002)
  (the other shells' lines are left out)

Our DFT code, high-frequency dielectric tensor by linear response in HSE06, polymorph F2, and the hybrid's share of exact exchange
  2.377    0.004   -0.036
  0.004    2.376    0.018
 -0.036    0.018    2.420
3 / trace = 3 / 7.173 = 0.418

On the structure relaxed in r2SCAN+EpsX+D4, polymorph F2 (100 atoms, P1, 13.717 Å³ an atom). The gaps are between the points of a coarse k-mesh, and so are upper limits
method and order              E (eV)         gap (eV)  net moment (μB)  moments (μB)
r2SCAN+EpsX+D4, lowest order  -236187.34538  6.245     6.0              Mn +2.54,+2.54 Pt +0.00,+0.00,+0.00,+0.00
HSE06+D4, lowest order        -236003.79552  3.692     6.0              Mn +2.45,+2.45 Pt +0.00,+0.00,+0.00,+0.00

The lowest order's own cell after that relaxation, and its moments over 0.3 μB, polymorph F2
a =   8.2424   0.0050  -0.0030  (Å; length 8.242)
b =   1.0672   9.0070  -0.0134  (Å; length 9.070)
c =   0.3249   0.4498  18.4777  (Å; length 18.486)
element  fractional position   moment (μB)
Mn       0.3285 0.0935 0.1219  +2.54
Mn       0.3285 0.0935 0.6219  +2.54

### Limits

An order is the lowest only among the collinear ones that were tried, and on the one state of the open shells that they started from. Any temperature is for classical spins with fitted couplings. For an open f shell that isn't half filled, those leave out the shell's large anisotropy, and the temperature is no prediction.

## Charges and bonding of Na4MnSiPt2Pb4CSeF36 in polymorph F2

Values are for ordering F2-1 (P1) alone. It stands for 96% of this polymorph's weight at 300 K, which includes any orderings that have no DFT of their own.

Bader's analysis divides space at the surfaces across which the electron density has no gradient, so that each nucleus has a basin. The basins were found in the density of all electrons, rebuilt from the projector-augmented waves, with the weights of Yu and Trinkle in critic2. The smooth valence density was then added up in them, since a grid can't resolve the cusps at the nuclei.

The cell has 50 atoms, and these vectors in Å, which fix the axes x, y and z and all fractional coordinates: a₁ = (8.2425, -0.0109, 0.0066); a₂ = (1.0498, 9.0243, -0.0011); a₃ = (0.1729, 0.2362, 9.2168). The density is that of r²SCAN+rVV10 in VASP at 600 eV, on a 2×2×2 mesh of k-points, and is tabulated on a grid of 144×160×160 points. A Hubbard U − J of 2.5 eV on the d shell of Mn is added, as calculated in VASP for this composition, chosen within the range tried to match HSE06's moment, and the structure is kept as it was relaxed, without a U and with the relaxation's own spins. The spins are parallel, as in the relaxation, which need not be the lowest order.

```
       N       E                     dE             d eps       ncg     rms          rms(c)
DAV:   1     0.116446561600E+05    0.11645E+05   -0.18439E+05  8488   0.250E+03
DAV:   2     0.247524663085E+04   -0.91694E+04   -0.86656E+04 10168   0.122E+03
DAV:   3    -0.236234110462E+03   -0.27115E+04   -0.25161E+04 12368   0.684E+02
DAV:   4    -0.755406590304E+03   -0.51917E+03   -0.49933E+03 15528   0.335E+02
DAV:   5    -0.798163018703E+03   -0.42756E+02   -0.40932E+02 15776   0.103E+02
DAV:   6    -0.801870088333E+03   -0.37071E+01   -0.35732E+01 14760   0.251E+01    0.878E+01
DAV:   7    -0.616872738773E+03    0.18500E+03   -0.10252E+02 13928   0.591E+01    0.592E+01
DAV:   8    -0.607444554668E+03    0.94282E+01   -0.48406E+01 15184   0.420E+01    0.463E+01
DAV:   9    -0.608274451557E+03   -0.82990E+00   -0.75754E+00 15208   0.152E+01    0.445E+01
DAV:  10    -0.609391960447E+03   -0.11175E+01   -0.36406E+00 15080   0.127E+01    0.154E+01
DAV:  11    -0.608317077836E+03    0.10749E+01   -0.35485E+00 15088   0.189E+01    0.575E+00
DAV:  12    -0.608348732174E+03   -0.31654E-01   -0.57049E-01 13944   0.287E+00    0.395E+00
DAV:  13    -0.608341524152E+03    0.72080E-02   -0.11157E-01 15208   0.256E+00    0.203E+00
DAV:  14    -0.608334267498E+03    0.72567E-02   -0.44941E-02 14784   0.120E+00    0.197E+00
DAV:  15    -0.608336100357E+03   -0.18329E-02   -0.61576E-03 14880   0.538E-01    0.158E+00
DAV:  16    -0.608336959246E+03   -0.85889E-03   -0.26287E-03 14456   0.317E-01    0.102E+00
DAV:  17    -0.608336645434E+03    0.31381E-03   -0.77780E-04 14760   0.187E-01    0.865E-01
DAV:  18    -0.608336421467E+03    0.22397E-03   -0.31594E-04 14488   0.134E-01    0.627E-01
DAV:  19    -0.608336184977E+03    0.23649E-03   -0.40963E-04 14528   0.137E-01    0.454E-01
DAV:  20    -0.608336106221E+03    0.78755E-04   -0.44959E-05  7696   0.666E-02    0.292E-01
DAV:  21    -0.608336014079E+03    0.92142E-04   -0.14637E-04 11752   0.745E-02    0.176E-01
DAV:  22    -0.608335989366E+03    0.24713E-04   -0.22524E-05  5672   0.401E-02    0.136E-01
DAV:  23    -0.608335971517E+03    0.17849E-04   -0.28992E-05  6216   0.401E-02    0.777E-02
DAV:  24    -0.608335967096E+03    0.44213E-05   -0.13716E-05  5376   0.363E-02
   1 F= -.60833597E+03 E0= -.60833597E+03  d E =-.310852E-38  mag=     3.0000
```

This is critic2's table, with the atoms in order of atomic number. Volumes are in bohr³, each of 0.14818 Å³. The last column has the valence electrons in each basin, and the columns cp, ncp and mult, which label the sites, aren't used. Nor are Pop and Lap, the sums of the whole density and its Laplacian, which the cusps spoil.

```
* Integrated atomic properties
# Integrable properties 1 to 4
# Id   cp   ncp   Name  Z   mult     Volume            Pop             Lap          electrons
  1    1    1      C    6   --   1.14191454E+01  3.36069870E+00 -1.27060107E-02  1.35586502E+00
  2    2    2      F    9   --   9.91620739E+01  9.66378841E+00 -1.48627881E-03  7.66777838E+00
  3    3    3      F    9   --   1.03868388E+02  9.59230141E+00 -1.57749333E-01  7.63332512E+00
  4    4    4      F    9   --   9.61505875E+01  9.65973805E+00 -4.62746053E-01  7.67274713E+00
  5    5    5      F    9   --   1.03238110E+02  9.63665629E+00 -1.21013094E-01  7.63000671E+00
  6    6    6      F    9   --   1.07544049E+02  9.84983301E+00  1.24012263E-01  7.85770527E+00
  7    7    7      F    9   --   9.14650579E+01  9.65334238E+00  6.10809604E-02  7.62205725E+00
  8    8    8      F    9   --   1.01373238E+02  9.81326460E+00 -3.99729110E-02  7.85118414E+00
  9    9    9      F    9   --   1.01324881E+02  9.92778105E+00 -1.55041709E-01  7.84443631E+00
  10   10   10     F    9   --   1.02368361E+02  9.65283755E+00  4.22611772E-01  7.66571854E+00
  11   11   11     F    9   --   8.73633412E+01  9.64174400E+00  3.70595811E-01  7.66339683E+00
  12   12   12     F    9   --   9.67831541E+01  9.61360541E+00 -1.47695692E-03  7.61981215E+00
  13   13   13     F    9   --   1.01701971E+02  9.61146765E+00  3.07471782E-01  7.60438455E+00
  14   14   14     F    9   --   1.05426664E+02  9.66200673E+00 -3.72600593E-01  7.67001718E+00
  15   15   15     F    9   --   9.08827563E+01  9.68706275E+00 -2.36437247E-02  7.68894484E+00
  16   16   16     F    9   --   9.16802056E+01  9.60609909E+00  1.20616614E-01  7.63549636E+00
  17   17   17     F    9   --   8.77361040E+01  9.60540382E+00 -1.81896034E-02  7.63813525E+00
  18   18   18     F    9   --   9.63729583E+01  9.67918719E+00 -9.91855775E-03  7.66395419E+00
  19   19   19     F    9   --   9.89465153E+01  9.60601058E+00 -5.00293875E-02  7.58763365E+00
  20   20   20     F    9   --   9.11756809E+01  9.84240838E+00 -1.00186680E-01  7.84672687E+00
  21   21   21     F    9   --   8.84936495E+01  9.80713564E+00  7.86745254E-02  7.83873723E+00
  22   22   22     F    9   --   9.03121084E+01  9.71286107E+00  9.62948054E-01  7.68323168E+00
  23   23   23     F    9   --   9.67370148E+01  9.64502635E+00 -2.92599322E-02  7.68263179E+00
  24   24   24     F    9   --   1.01825540E+02  9.81676860E+00  4.05810200E-01  7.77765867E+00
  25   25   25     F    9   --   9.66272477E+01  9.78254225E+00 -1.10939076E+00  7.79252084E+00
  26   26   26     F    9   --   1.03960897E+02  9.68725495E+00  3.92587106E-01  7.64237758E+00
  27   27   27     F    9   --   1.01866825E+02  9.57068982E+00  7.23865452E-02  7.62164713E+00
  28   28   28     F    9   --   8.89941218E+01  9.67149083E+00  8.82460087E-02  7.67136986E+00
  29   29   29     F    9   --   1.02965462E+02  9.73394499E+00  2.05082016E-02  7.76519460E+00
  30   30   30     F    9   --   1.07341761E+02  9.57339409E+00  1.35016336E-01  7.61545957E+00
  31   31   31     F    9   --   8.64629438E+01  9.66171533E+00  4.42261895E-01  7.61510022E+00
  32   32   32     F    9   --   9.43817028E+01  9.85612515E+00 -6.52526547E-02  7.83561530E+00
  33   33   33     F    9   --   9.48360149E+01  9.62344907E+00 -5.90938363E-04  7.62392324E+00
  34   34   34     F    9   --   9.83027936E+01  9.66706576E+00 -4.54091952E-02  7.57285825E+00
  35   35   35     F    9   --   9.46044027E+01  9.63073097E+00 -1.02880627E-01  7.63244782E+00
  36   36   36     F    9   --   1.07669958E+02  9.76188441E+00  9.51693806E-03  7.77306413E+00
  37   37   37     F    9   --   8.89788875E+01  9.67570359E+00 -8.40997636E-02  7.67781009E+00
  38   38   38     Na   11  --   5.74149052E+01  1.00871719E+01 -1.09037733E-03  6.09124751E+00
  39   39   39     Na   11  --   6.00526858E+01  9.99572689E+00 -1.87601292E-02  6.08155411E+00
  40   40   40     Na   11  --   5.69490593E+01  1.00191938E+01  6.37409210E-03  6.09559069E+00
  41   41   41     Na   11  --   5.69008525E+01  1.00827321E+01 -3.07548534E-02  6.09248230E+00
  42   42   42     Si   14  --   1.60632750E+01  1.07200042E+01  3.81391192E-03  6.59923924E-01
  43   43   43     Mn   25  --   4.17715950E+01  2.27273430E+01  2.12770142E-01  1.27233253E+01
  44   44   44     Se   34  --   7.45788338E+01  3.03964156E+01  7.82643493E-02  3.56630393E+00
  45   45   45     Pt   78  --   8.36067906E+01  7.31267166E+01  5.35938779E-02  1.60220636E+01
  46   46   46     Pt   78  --   8.18094131E+01  8.92598288E+01  3.06918471E-01  1.59944683E+01
  47   47   47     Pb   82  --   1.57903805E+02  7.91024304E+01 -2.52282636E-01  1.43570590E+01
  48   48   48     Pb   82  --   1.42604829E+02  7.59545641E+01 -2.11405324E-02  1.43481957E+01
  49   49   49     Pb   82  --   1.50021899E+02  7.90841354E+01 -3.30681801E-01  1.43544704E+01
  50   50   50     Pb   82  --   1.37091603E+02  8.00739778E+01 -1.05772477E+00  1.43723415E+01
------------------------------------------------------------------------------------------------
  Sum                            4.62711412E+03  9.32873261E+02  3.28137517E-11  4.09000000E+02
```

critic2 took 13.4 s, reading the grids included, with 16 threads (AMD EPYC).

The basins hold 409.000 of the cell's 409 valence electrons, and fill 685.67 of its 685.67 Å³. An atom's charge is the valence count that the calculation gives it, less the electrons N in its basin. Its radius is that of a sphere of the basin's volume.

The moments are sums of VASP's spin density in soft-edged spheres round the atoms, as large as can be without overlapping (radii Mn 0.81 Å). They miss the spin between the spheres, so they can lie below VASP's projected moments.

| Site | Atoms | Fractional position | Valence | N | Charge (e) | Volume (Å³) | Radius (Å) | Moment in a sphere (μB) |
| --- | --- | --- | --- | --- | --- | --- | --- | --- |
| Na1 | 1 | 0.073 0.849 0.993 | 7 | 6.091 | +0.909 | 8.51 | 1.27 | 0.00 |
| Na2 | 1 | 0.621 0.333 0.460 | 7 | 6.082 | +0.918 | 8.90 | 1.29 | 0.00 |
| Na3 | 1 | 0.195 0.372 0.459 | 7 | 6.096 | +0.904 | 8.44 | 1.26 | 0.00 |
| Na4 | 1 | 0.654 0.830 0.015 | 7 | 6.093 | +0.907 | 8.43 | 1.26 | 0.00 |
| Mn | 1 | 0.327 0.093 0.241 | 15 | 12.723 | +2.277 | 6.19 | 1.14 | +2.50 |
| Si | 1 | 0.686 0.069 0.721 | 4 | 0.660 | +3.340 | 2.38 | 0.83 | 0.00 |
| Pt1 | 1 | 0.960 0.644 0.291 | 18 | 16.022 | +1.978 | 12.39 | 1.44 | 0.00 |
| Pt2 | 1 | 0.395 0.582 0.761 | 18 | 15.995 | +2.005 | 12.12 | 1.43 | 0.00 |
| Pb1 | 1 | 0.075 0.949 0.565 | 16 | 14.357 | +1.643 | 23.40 | 1.77 | 0.00 |
| Pb2 | 1 | 0.555 0.741 0.435 | 16 | 14.348 | +1.652 | 21.13 | 1.72 | 0.00 |
| Pb3 | 1 | 0.286 0.181 0.828 | 16 | 14.354 | +1.646 | 22.23 | 1.74 | 0.00 |
| Pb4 | 1 | 0.371 0.530 0.143 | 16 | 14.372 | +1.628 | 20.31 | 1.69 | 0.00 |
| C | 1 | 0.905 0.488 0.808 | 4 | 1.356 | +2.644 | 1.69 | 0.74 | 0.00 |
| Se | 1 | 0.737 0.179 0.109 | 6 | 3.566 | +2.434 | 11.05 | 1.38 | 0.00 |
| F1 | 1 | 0.905 0.413 0.686 | 7 | 7.668 | -0.668 | 14.69 | 1.52 | 0.00 |
| F2 | 1 | 0.780 0.540 0.366 | 7 | 7.633 | -0.633 | 15.39 | 1.54 | 0.00 |
| F3 | 1 | 0.648 0.366 0.175 | 7 | 7.673 | -0.673 | 14.25 | 1.50 | 0.00 |
| F4 | 1 | 0.128 0.157 0.306 | 7 | 7.630 | -0.630 | 15.30 | 1.54 | +0.02 |
| F5 | 1 | 0.599 0.958 0.611 | 7 | 7.858 | -0.858 | 15.94 | 1.56 | 0.00 |
| F6 | 1 | 0.578 0.524 0.631 | 7 | 7.622 | -0.622 | 13.55 | 1.48 | 0.00 |
| F7 | 1 | 0.829 0.928 0.767 | 7 | 7.851 | -0.851 | 15.02 | 1.53 | 0.00 |
| F8 | 1 | 0.807 0.125 0.582 | 7 | 7.844 | -0.844 | 15.01 | 1.53 | 0.00 |
| F9 | 1 | 0.919 0.629 0.776 | 7 | 7.666 | -0.666 | 15.17 | 1.54 | 0.00 |
| F10 | 1 | 0.769 0.478 0.883 | 7 | 7.663 | -0.663 | 12.95 | 1.46 | 0.00 |
| F11 | 1 | 0.089 0.460 0.238 | 7 | 7.620 | -0.620 | 14.34 | 1.51 | 0.00 |
| F12 | 1 | 0.051 0.614 0.482 | 7 | 7.604 | -0.604 | 15.07 | 1.53 | 0.00 |
| F13 | 1 | 0.248 0.995 0.096 | 7 | 7.670 | -0.670 | 15.62 | 1.55 | +0.02 |
| F14 | 1 | 0.325 0.939 0.373 | 7 | 7.689 | -0.689 | 13.47 | 1.48 | +0.01 |
| F15 | 1 | 0.318 0.740 0.623 | 7 | 7.636 | -0.636 | 13.59 | 1.48 | 0.00 |
| F16 | 1 | 0.266 0.439 0.677 | 7 | 7.638 | -0.638 | 13.00 | 1.46 | 0.00 |
| F17 | 1 | 0.847 0.995 0.077 | 7 | 7.664 | -0.664 | 14.28 | 1.51 | 0.00 |
| F18 | 1 | 0.776 0.144 0.289 | 7 | 7.588 | -0.588 | 14.66 | 1.52 | 0.00 |
| F19 | 1 | 0.559 0.023 0.862 | 7 | 7.847 | -0.847 | 13.51 | 1.48 | 0.00 |
| F20 | 1 | 0.538 0.210 0.674 | 7 | 7.839 | -0.839 | 13.11 | 1.46 | 0.00 |
| F21 | 1 | 0.334 0.248 0.113 | 7 | 7.683 | -0.683 | 13.38 | 1.47 | 0.00 |
| F22 | 1 | 0.414 0.204 0.373 | 7 | 7.683 | -0.683 | 14.33 | 1.51 | +0.01 |
| F23 | 1 | 0.528 0.717 0.187 | 7 | 7.778 | -0.778 | 15.09 | 1.53 | 0.00 |
| F24 | 1 | 0.414 0.517 0.388 | 7 | 7.793 | -0.793 | 14.32 | 1.51 | 0.00 |
| F25 | 1 | 0.881 0.680 0.092 | 7 | 7.642 | -0.642 | 15.41 | 1.54 | 0.00 |
| F26 | 1 | 0.837 0.827 0.353 | 7 | 7.622 | -0.622 | 15.10 | 1.53 | 0.00 |
| F27 | 1 | 0.031 0.430 0.888 | 7 | 7.671 | -0.671 | 13.19 | 1.47 | 0.00 |
| F28 | 1 | 0.169 0.172 0.601 | 7 | 7.765 | -0.765 | 15.26 | 1.54 | 0.00 |
| F29 | 1 | 0.524 0.716 0.852 | 7 | 7.615 | -0.615 | 15.91 | 1.56 | 0.00 |
| F30 | 1 | 0.467 0.419 0.895 | 7 | 7.615 | -0.615 | 12.81 | 1.45 | 0.00 |
| F31 | 1 | 0.770 0.181 0.833 | 7 | 7.836 | -0.836 | 13.99 | 1.49 | 0.00 |
| F32 | 1 | 0.145 0.743 0.221 | 7 | 7.624 | -0.624 | 14.05 | 1.50 | 0.00 |
| F33 | 1 | 0.917 0.251 0.080 | 7 | 7.573 | -0.573 | 14.57 | 1.52 | 0.00 |
| F34 | 1 | 0.221 0.646 0.899 | 7 | 7.632 | -0.632 | 14.02 | 1.50 | 0.00 |
| F35 | 1 | 0.162 0.963 0.798 | 7 | 7.773 | -0.773 | 15.96 | 1.56 | 0.00 |
| F36 | 1 | 0.535 0.021 0.183 | 7 | 7.678 | -0.678 | 13.19 | 1.47 | +0.01 |

For an error bar the charges were found again in r²SCAN+U with lighter settings: 500 eV, a 1×1×1 mesh, a grid of 120×128×128 points and no rVV10.

```
* Integrated atomic properties
# Integrable properties 1 to 4
# Id   cp   ncp   Name  Z   mult     Volume            Pop             Lap          electrons
  1    1    1      C    6   --   1.14783995E+01  3.34347979E+00 -8.22798741E-03  1.36322349E+00
  2    2    2      F    9   --   9.88151347E+01  9.68933624E+00  1.35124202E-01  7.66565702E+00
  3    3    3      F    9   --   1.04075254E+02  9.66088763E+00  8.41992963E-02  7.63394236E+00
  4    4    4      F    9   --   9.65223717E+01  9.66412706E+00  2.49529308E-02  7.67426525E+00
  5    5    5      F    9   --   1.02737048E+02  9.65064269E+00  2.29790681E-01  7.62785405E+00
  6    6    6      F    9   --   1.07012226E+02  9.86239774E+00  3.82059540E-02  7.85594630E+00
  7    7    7      F    9   --   9.13812387E+01  9.60313913E+00  1.52340636E-02  7.62267337E+00
  8    8    8      F    9   --   1.01140705E+02  9.84005482E+00  3.96503825E-02  7.85143472E+00
  9    9    9      F    9   --   1.01774363E+02  9.83603648E+00  4.89559664E-02  7.84418664E+00
  10   10   10     F    9   --   1.02563255E+02  9.58994232E+00  1.00544785E-01  7.66374983E+00
  11   11   11     F    9   --   8.70740120E+01  9.70225467E+00  1.84883601E-01  7.66235854E+00
  12   12   12     F    9   --   9.65338813E+01  9.55734913E+00 -3.52346382E-02  7.61984186E+00
  13   13   13     F    9   --   1.01863789E+02  9.57144655E+00 -7.50287635E-02  7.60381657E+00
  14   14   14     F    9   --   1.05634867E+02  9.63525787E+00  5.73963886E-02  7.66691954E+00
  15   15   15     F    9   --   9.07011385E+01  9.79464058E+00  1.25964792E-01  7.68715351E+00
  16   16   16     F    9   --   9.14469963E+01  9.65400696E+00  5.64600285E-02  7.63582344E+00
  17   17   17     F    9   --   8.75912103E+01  9.68089759E+00 -8.41886149E-03  7.63722657E+00
  18   18   18     F    9   --   9.61608263E+01  9.63018521E+00  4.29306280E-02  7.66328469E+00
  19   19   19     F    9   --   9.89975220E+01  9.60828344E+00  3.80165962E-02  7.58723353E+00
  20   20   20     F    9   --   9.13426037E+01  9.87889142E+00 -5.85321686E-02  7.84747386E+00
  21   21   21     F    9   --   8.83814789E+01  9.82368011E+00  9.34165718E-02  7.83884589E+00
  22   22   22     F    9   --   9.02307162E+01  9.63980785E+00  7.53275053E-01  7.68081950E+00
  23   23   23     F    9   --   9.69742257E+01  9.65716947E+00  2.11728778E-01  7.67942214E+00
  24   24   24     F    9   --   1.01768625E+02  9.79342181E+00  9.03288296E-02  7.77907823E+00
  25   25   25     F    9   --   9.65072253E+01  9.77206010E+00 -3.63706625E-01  7.79210935E+00
  26   26   26     F    9   --   1.03969223E+02  9.71801963E+00 -2.37060038E-01  7.64210793E+00
  27   27   27     F    9   --   1.01806599E+02  9.63894674E+00 -7.74248195E-02  7.62127087E+00
  28   28   28     F    9   --   8.92944717E+01  9.65557126E+00 -7.50424859E-02  7.67168938E+00
  29   29   29     F    9   --   1.02595570E+02  9.89372216E+00 -6.74170740E-01  7.76725275E+00
  30   30   30     F    9   --   1.07215065E+02  9.65506427E+00 -4.66239475E-01  7.61469063E+00
  31   31   31     F    9   --   8.64946046E+01  9.55539482E+00  2.23336536E-02  7.61481749E+00
  32   32   32     F    9   --   9.42703027E+01  9.80072513E+00  8.70916373E-01  7.83375652E+00
  33   33   33     F    9   --   9.45467995E+01  9.58642479E+00 -3.67775742E-02  7.62345110E+00
  34   34   34     F    9   --   9.79739036E+01  9.67275167E+00 -6.98004693E-02  7.57288716E+00
  35   35   35     F    9   --   9.44397587E+01  9.60064522E+00 -4.54908043E-02  7.63235661E+00
  36   36   36     F    9   --   1.07774803E+02  9.72733682E+00  1.02690249E+00  7.77578367E+00
  37   37   37     F    9   --   8.88463188E+01  9.61128283E+00 -8.20846110E-01  7.67793394E+00
  38   38   38     Na   11  --   5.75745784E+01  1.00425409E+01 -6.47073043E-02  6.09186377E+00
  39   39   39     Na   11  --   6.02253605E+01  9.97992534E+00 -5.26602605E-02  6.08203400E+00
  40   40   40     Na   11  --   5.71868695E+01  9.96000569E+00  4.83303535E-02  6.09666446E+00
  41   41   41     Na   11  --   5.70901660E+01  1.00320504E+01  9.37742791E-03  6.09301751E+00
  42   42   42     Si   14  --   1.60629996E+01  1.05281919E+01  2.69660614E-02  6.60677180E-01
  43   43   43     Mn   25  --   4.18543789E+01  2.61189838E+01 -1.18717056E-01  1.27318775E+01
  44   44   44     Se   34  --   7.44834568E+01  3.08123670E+01  6.34058694E-01  3.56685409E+00
  45   45   45     Pt   78  --   8.36111854E+01  7.08127951E+01  1.47833332E-02  1.60217902E+01
  46   46   46     Pt   78  --   8.18638269E+01  6.85591004E+01  9.65851890E-02  1.59933939E+01
  47   47   47     Pb   82  --   1.58458044E+02  7.56443256E+01 -1.80866039E-01  1.43561433E+01
  48   48   48     Pb   82  --   1.43012599E+02  7.51840926E+01  1.54268843E-01  1.43485884E+01
  49   49   49     Pb   82  --   1.50062036E+02  8.18192272E+01 -1.91434289E+00  1.43517092E+01
  50   50   50     Pb   82  --   1.37286312E+02  7.51458581E+01  1.53402577E-01  1.43725443E+01
  51    --   --    ??   --  --   4.05772843E-01  5.00351268E-04 -4.56894187E-02  5.03074157E-04
------------------------------------------------------------------------------------------------
  Sum                            4.62711412E+03  9.06895246E+02 -6.81311257E-12  4.08999999E+02
```

critic2 took 8.9 s, reading the grids included, with 16 threads (AMD EPYC).

Then they were found with those settings in the hybrid HSE06, with no U.

```
       N       E                     dE             d eps       ncg     rms          rms(c)
DAV:   1    -0.303204999985E+03   -0.30320E+03   -0.13106E+01  1504   0.270E+01    0.564E+00
DAV:   2    -0.303145209637E+03    0.59790E-01   -0.72401E-01  1632   0.629E+00    0.316E+00
DAV:   3    -0.303049254579E+03    0.95955E-01   -0.14891E-01  1632   0.321E+00    0.217E+00
DAV:   4    -0.303015323899E+03    0.33931E-01   -0.55341E-02  1184   0.160E+00    0.167E+00
DAV:   5    -0.303002709275E+03    0.12615E-01   -0.20162E-02  1088   0.101E+00    0.125E+00
DAV:   6    -0.302998069647E+03    0.46396E-02   -0.89809E-03   960   0.600E-01    0.932E-01
DAV:   7    -0.302996215889E+03    0.18538E-02   -0.32912E-03   720   0.402E-01    0.697E-01
DAV:   8    -0.302995423000E+03    0.79289E-03   -0.12548E-03   608   0.274E-01    0.522E-01
DAV:   9    -0.302995071590E+03    0.35141E-03   -0.70278E-04   544   0.224E-01    0.392E-01
DAV:  10    -0.302994917005E+03    0.15459E-03   -0.56255E-04   544   0.188E-01    0.294E-01
DAV:  11    -0.302994858810E+03    0.58196E-04   -0.44772E-04   544   0.176E-01    0.222E-01
DAV:  12    -0.302994845311E+03    0.13499E-04   -0.35841E-04   544   0.157E-01    0.169E-01
DAV:  13    -0.302994847027E+03   -0.17162E-05   -0.27764E-04   544   0.153E-01    0.128E-01
DAV:  14    -0.302994856239E+03   -0.92123E-05   -0.21250E-04   544   0.128E-01
   1 F= -.30299486E+03 E0= -.30299486E+03  d E =-.739671E-75  mag=     3.0000
```

```
* Integrated atomic properties
# Integrable properties 1 to 4
# Id   cp   ncp   Name  Z   mult     Volume            Pop             Lap          electrons
  1    1    1      C    6   --   1.13119561E+01  3.33279468E+00 -7.95235837E-03  1.35263175E+00
  2    2    2      F    9   --   9.89938188E+01  9.69184064E+00  1.35538693E-01  7.66764527E+00
  3    3    3      F    9   --   1.04334451E+02  9.67303109E+00  1.02985078E-01  7.64581740E+00
  4    4    4      F    9   --   9.69945725E+01  9.68048418E+00  1.62135032E-02  7.69052853E+00
  5    5    5      F    9   --   1.02876390E+02  9.65489826E+00  1.99464429E-01  7.63222398E+00
  6    6    6      F    9   --   1.07395885E+02  9.86418543E+00  2.84702288E-02  7.85799402E+00
  7    7    7      F    9   --   9.16608720E+01  9.61491742E+00  2.38199375E-02  7.63425856E+00
  8    8    8      F    9   --   1.01211473E+02  9.84138936E+00  5.09364103E-02  7.85261563E+00
  9    9    9      F    9   --   1.01896639E+02  9.83877246E+00  4.67394871E-02  7.84663042E+00
  10   10   10     F    9   --   1.02879599E+02  9.59291787E+00  9.89593204E-02  7.66630872E+00
  11   11   11     F    9   --   8.71922620E+01  9.70489059E+00  1.83859801E-01  7.66467095E+00
  12   12   12     F    9   --   9.68041394E+01  9.56967492E+00 -2.65998462E-02  7.63198025E+00
  13   13   13     F    9   --   1.02073514E+02  9.58237744E+00 -1.05695863E-01  7.61454376E+00
  14   14   14     F    9   --   1.05764856E+02  9.64077301E+00  1.11488810E-01  7.67272277E+00
  15   15   15     F    9   --   9.11204867E+01  9.80483249E+00  9.45530298E-02  7.69754596E+00
  16   16   16     F    9   --   9.19648407E+01  9.66851150E+00  6.31073588E-02  7.65024826E+00
  17   17   17     F    9   --   8.77785594E+01  9.69217903E+00 -1.41462895E-02  7.64838864E+00
  18   18   18     F    9   --   9.63316595E+01  9.64153802E+00  4.98318422E-02  7.67469208E+00
  19   19   19     F    9   --   9.90900379E+01  9.61528344E+00 -1.46651488E-02  7.59424752E+00
  20   20   20     F    9   --   9.15536584E+01  9.88180024E+00 -6.70762263E-02  7.85047276E+00
  21   21   21     F    9   --   8.85142887E+01  9.82593395E+00  1.02224221E-01  7.84110619E+00
  22   22   22     F    9   --   9.06114282E+01  9.65021953E+00  7.67508034E-01  7.69129644E+00
  23   23   23     F    9   --   9.70205134E+01  9.66068652E+00  2.12918373E-01  7.68327538E+00
  24   24   24     F    9   --   1.02414397E+02  9.80785804E+00  3.98318430E-02  7.79337684E+00
  25   25   25     F    9   --   9.70799142E+01  9.78582885E+00 -4.17559382E-01  7.80571727E+00
  26   26   26     F    9   --   1.04033993E+02  9.72648762E+00 -2.30662435E-01  7.65045449E+00
  27   27   27     F    9   --   1.02436599E+02  9.65378221E+00 -5.27593707E-02  7.63604418E+00
  28   28   28     F    9   --   8.95822471E+01  9.65967507E+00 -6.08628826E-03  7.67541996E+00
  29   29   29     F    9   --   1.03182028E+02  9.90827800E+00 -6.06227159E-01  7.78139750E+00
  30   30   30     F    9   --   1.07390435E+02  9.66440171E+00 -5.08465626E-01  7.62412524E+00
  31   31   31     F    9   --   8.69718863E+01  9.57060017E+00  5.41062137E-02  7.62983094E+00
  32   32   32     F    9   --   9.44359258E+01  9.80455779E+00  8.43262407E-01  7.83738760E+00
  33   33   33     F    9   --   9.49524382E+01  9.59880890E+00 -6.36006253E-02  7.63581286E+00
  34   34   34     F    9   --   9.82112415E+01  9.68097648E+00 -6.99219880E-02  7.58103159E+00
  35   35   35     F    9   --   9.46972240E+01  9.61248321E+00 -7.30225057E-02  7.64404716E+00
  36   36   36     F    9   --   1.08495616E+02  9.74211595E+00  1.02318112E+00  7.79016926E+00
  37   37   37     F    9   --   8.89828322E+01  9.62235622E+00 -7.86457290E-01  7.68918489E+00
  38   38   38     Na   11  --   5.77033289E+01  1.00420345E+01 -6.45851753E-02  6.09147241E+00
  39   39   39     Na   11  --   6.03992883E+01  9.97936016E+00 -3.20612971E-02  6.08158621E+00
  40   40   40     Na   11  --   5.73621711E+01  9.95917970E+00  4.85625978E-02  6.09596290E+00
  41   41   41     Na   11  --   5.72393963E+01  1.00315947E+01  6.85942521E-03  6.09277715E+00
  42   42   42     Si   14  --   1.61951367E+01  1.05438955E+01  2.43141228E-02  6.75741358E-01
  43   43   43     Mn   25  --   4.19041046E+01  2.61027209E+01 -1.12907784E-01  1.27151199E+01
  44   44   44     Se   34  --   7.36443145E+01  3.07573384E+01  6.13604832E-01  3.51274718E+00
  45   45   45     Pt   78  --   8.28809070E+01  7.07665250E+01  1.72125242E-02  1.59756350E+01
  46   46   46     Pt   78  --   8.12164053E+01  6.85121922E+01  9.51676861E-02  1.59471540E+01
  47   47   47     Pb   82  --   1.56223585E+02  7.56068621E+01 -1.78777175E-01  1.43189598E+01
  48   48   48     Pb   82  --   1.40806229E+02  7.51450377E+01  1.99642950E-01  1.43100270E+01
  49   49   49     Pb   82  --   1.47828090E+02  8.17802113E+01 -1.77662345E+00  1.43134764E+01
  50   50   50     Pb   82  --   1.35066038E+02  7.51058703E+01  2.83816604E-03  1.43330362E+01
  51    --   --    ??   --  --   4.02448164E-01  4.55674757E-04 -4.13491570E-02  4.58651505E-04
------------------------------------------------------------------------------------------------
  Sum                            4.62711412E+03  9.06895420E+02 -1.73501491E-11  4.08999999E+02
```

The error bar is the root of the sum of the squares of the two changes in each element's mean. It covers the settings and the choice between these two functionals, and not the choice of how to divide space.

| Element | First run (e) | Lighter settings (e) | HSE06 (e) | ± |
| --- | --- | --- | --- | --- |
| Na | +0.910 | +0.909 | +0.910 | 0.001 |
| Mn | +2.277 | +2.268 | +2.285 | 0.019 |
| Si | +3.340 | +3.339 | +3.324 | 0.015 |
| Pt | +1.992 | +1.992 | +2.039 | 0.046 |
| Pb | +1.642 | +1.643 | +1.681 | 0.038 |
| Se | +2.434 | +2.433 | +2.487 | 0.054 |
| C | +2.644 | +2.637 | +2.647 | 0.013 |
| F | -0.691 | -0.691 | -0.700 | 0.009 |

Hirshfeld's rule divides space otherwise. It shares the density at each point among the atoms in proportion to their free, neutral densities, and usually gives smaller charges. Here it was applied to the smooth valence density of the first run.

```
* Integrated atomic properties
# Integrable properties 1 to 4
# Id   cp   ncp   Name  Z   mult     Volume            Pop             Lap          electrons
  1    1    1      C    6   --   6.66986269E+01  5.63693934E+00  6.74424260E+00  3.64891868E+00
  2    2    2      F    9   --   7.41442882E+01  9.03892361E+00 -1.98805706E+00  7.03873173E+00
  3    3    3      F    9   --   6.99440354E+01  9.16437990E+00 -1.78854418E+00  7.20248828E+00
  4    4    4      F    9   --   6.87225180E+01  9.17324857E+00 -2.01823924E+00  7.17899254E+00
  5    5    5      F    9   --   7.20365726E+01  9.21352507E+00 -1.68734177E+00  7.20917144E+00
  6    6    6      F    9   --   6.92043631E+01  9.19671314E+00 -2.35500396E+00  7.19814364E+00
  7    7    7      F    9   --   6.67330133E+01  9.24304726E+00 -1.71401823E+00  7.20883218E+00
  8    8    8      F    9   --   6.66330674E+01  9.15292530E+00 -2.39282069E+00  7.18509953E+00
  9    9    9      F    9   --   6.61777469E+01  9.26999400E+00 -2.41456019E+00  7.18103442E+00
  10   10   10     F    9   --   7.61313724E+01  9.03270016E+00 -1.96179881E+00  7.04135885E+00
  11   11   11     F    9   --   7.05114953E+01  9.03331957E+00 -1.87655801E+00  7.05058459E+00
  12   12   12     F    9   --   6.97504581E+01  9.19934470E+00 -1.71941494E+00  7.20261261E+00
  13   13   13     F    9   --   7.41128332E+01  9.23952023E+00 -1.51416218E+00  7.22967747E+00
  14   14   14     F    9   --   6.95631976E+01  9.20503546E+00 -1.81898028E+00  7.21487635E+00
  15   15   15     F    9   --   6.20126198E+01  9.18931903E+00 -2.07504779E+00  7.19228185E+00
  16   16   16     F    9   --   6.49636808E+01  9.16998155E+00 -1.87062880E+00  7.19639520E+00
  17   17   17     F    9   --   6.40434795E+01  9.18644149E+00 -1.72849161E+00  7.21624742E+00
  18   18   18     F    9   --   6.82015683E+01  9.18301221E+00 -1.98501013E+00  7.15942144E+00
  19   19   19     F    9   --   7.33169354E+01  9.10155408E+00 -1.87487613E+00  7.07197679E+00
  20   20   20     F    9   --   6.13600901E+01  9.18267668E+00 -2.44329214E+00  7.18168718E+00
  21   21   21     F    9   --   6.10611857E+01  9.14992810E+00 -2.43165808E+00  7.17597324E+00
  22   22   22     F    9   --   6.23722939E+01  9.23447340E+00 -1.99162499E+00  7.20633649E+00
  23   23   23     F    9   --   6.66254302E+01  9.17899276E+00 -1.84650139E+00  7.21835413E+00
  24   24   24     F    9   --   6.62336674E+01  9.32206429E+00 -2.00812520E+00  7.28010361E+00
  25   25   25     F    9   --   6.47481709E+01  9.28164699E+00 -2.02017220E+00  7.28952969E+00
  26   26   26     F    9   --   7.30945403E+01  9.28608859E+00 -1.63063313E+00  7.23868858E+00
  27   27   27     F    9   --   7.14436598E+01  9.16089118E+00 -1.71175706E+00  7.20906924E+00
  28   28   28     F    9   --   6.90465612E+01  9.06333068E+00 -1.99076947E+00  7.05924945E+00
  29   29   29     F    9   --   6.66286449E+01  9.24527766E+00 -1.99489897E+00  7.27368150E+00
  30   30   30     F    9   --   7.41708749E+01  9.18870550E+00 -1.53972526E+00  7.22771732E+00
  31   31   31     F    9   --   6.44852295E+01  9.25408324E+00 -1.73013446E+00  7.20447837E+00
  32   32   32     F    9   --   6.62490153E+01  9.23717360E+00 -2.22724509E+00  7.21035517E+00
  33   33   33     F    9   --   6.67583578E+01  9.19442262E+00 -1.78114594E+00  7.19196924E+00
  34   34   34     F    9   --   7.62611342E+01  9.18242714E+00 -1.74661782E+00  7.07653773E+00
  35   35   35     F    9   --   6.73374970E+01  9.22057377E+00 -1.69312035E+00  7.21939427E+00
  36   36   36     F    9   --   6.85986066E+01  9.27814325E+00 -1.95923314E+00  7.28666759E+00
  37   37   37     F    9   --   6.27043648E+01  9.20417613E+00 -1.95748272E+00  7.20706759E+00
  38   38   38     Na   11  --   1.38098663E+02  1.07831630E+01  2.98174959E+00  6.78579912E+00
  39   39   39     Na   11  --   1.37537056E+02  1.06830833E+01  3.00781636E+00  6.76642437E+00
  40   40   40     Na   11  --   1.29596035E+02  1.07228267E+01  2.98977401E+00  6.79809512E+00
  41   41   41     Na   11  --   1.33325943E+02  1.07829537E+01  2.99232182E+00  6.79038623E+00
  42   42   42     Si   14  --   1.13752133E+02  1.36473799E+01  9.82632567E+00  3.62143873E+00
  43   43   43     Mn   25  --   1.27087225E+02  2.44822305E+01  6.67941666E+00  1.44630646E+01
  44   44   44     Se   34  --   1.37793421E+02  3.20908661E+01  6.38245135E+00  5.30423852E+00
  45   45   45     Pt   78  --   1.42029092E+02  7.44173412E+01  4.94688194E+00  1.73289825E+01
  46   46   46     Pt   78  --   1.35378442E+02  9.05670737E+01  5.03939374E+00  1.73177224E+01
  47   47   47     Pb   82  --   2.43618968E+02  8.00574268E+01  4.26040390E+00  1.53168933E+01
  48   48   48     Pb   82  --   2.24625888E+02  7.69849440E+01  4.63495974E+00  1.53839557E+01
  49   49   49     Pb   82  --   2.29887535E+02  8.00515790E+01  4.36409338E+00  1.53270369E+01
  50   50   50     Pb   82  --   2.12302521E+02  8.11073922E+01  4.63786062E+00  1.54122571E+01
------------------------------------------------------------------------------------------------
  Sum                            4.62711412E+03  9.32873261E+02  6.56635901E-09  4.09000000E+02
```

critic2 took 23.6 s, reading the grids included, with 16 threads (AMD EPYC).

| Element | Valence | Mean N | Hirshfeld charge (e) | Bader charge (e) |
| --- | --- | --- | --- | --- |
| Na | 7 | 6.785 | +0.215 | +0.910 |
| Mn | 15 | 14.463 | +0.537 | +2.277 |
| Si | 4 | 3.621 | +0.379 | +3.340 |
| Pt | 18 | 17.323 | +0.677 | +1.992 |
| Pb | 16 | 15.360 | +0.640 | +1.642 |
| Se | 6 | 5.304 | +0.696 | +2.434 |
| C | 4 | 3.649 | +0.351 | +2.644 |
| F | 7 | 7.187 | -0.187 | -0.691 |

The nominal charges are oxidation states that were assumed with the composition, and not calculated, so they need not be this structure's. Against them the mean Bader charges are Na +0.91 for +1 (91%), Mn +2.28 for +4 (57%), Si +3.34 for +4 (84%), Pt +1.99 for +4 (50%), Pb +1.64 for +2 (82%), Se +2.43 for +4 (61%), C +2.64 for +4 (66%) and F -0.69 for -1 (69%).

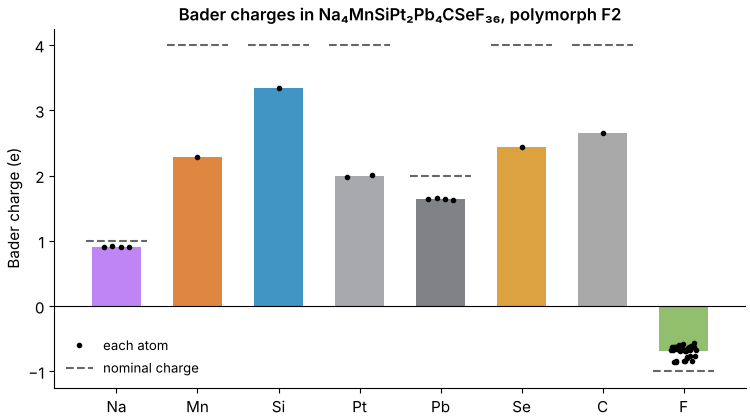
The Bader charge of each atom (dots) and each element's mean (bars), with the assumed nominal charges (dashed).

Neighbours are pairs with no third atom in the sphere that they span, and within 1.2 times either atom's nearest distance, with each distance scaled by the two covalent radii. A contact with under a fifth of the density of the densest one between the same elements is left out, as is one whose line dips twice. Along each pair's straight line the density of all electrons was interpolated, and its least value found. That lies close to the bond critical point of an unbent bond. It is low where closed shells touch, and higher where electrons are shared. Its place divides the distance into two radii.

| Pair | Distance (Å) | In the cell | Least density (e/Å³) | First radius (Å) | Second radius (Å) |
| --- | --- | --- | --- | --- | --- |
| C–F10 | 1.314 | 1 | 2.107 | 0.43 | 0.88 |
| C–F9 | 1.324 | 1 | 2.057 | 0.44 | 0.89 |
| C–F1 | 1.325 | 1 | 2.054 | 0.44 | 0.89 |
| C–F27 | 1.338 | 1 | 1.982 | 0.45 | 0.88 |
| Se–F33 | 1.699 | 1 | 1.331 | 0.82 | 0.88 |
| Se–F18 | 1.716 | 1 | 1.285 | 0.82 | 0.89 |
| Se–F17 | 1.836 | 1 | 0.981 | 0.90 | 0.94 |
| Se–F3 | 1.882 | 1 | 0.887 | 0.92 | 0.96 |
| Pt2–F29 | 1.925 | 1 | 0.933 | 1.00 | 0.92 |
| Pt1–F12 | 1.930 | 1 | 0.932 | 1.00 | 0.93 |
| Pt2–F30 | 1.942 | 1 | 0.887 | 1.01 | 0.93 |
| Pt1–F32 | 1.943 | 1 | 0.882 | 1.01 | 0.93 |
| Pt1–F11 | 1.944 | 1 | 0.882 | 1.01 | 0.93 |
| Pt1–F26 | 1.947 | 1 | 0.878 | 1.01 | 0.93 |
| Pt2–F6 | 1.947 | 1 | 0.873 | 1.01 | 0.93 |
| Pt2–F34 | 1.948 | 1 | 0.868 | 1.01 | 0.94 |
| Pt2–F16 | 1.952 | 1 | 0.858 | 1.02 | 0.94 |
| Pt1–F2 | 1.958 | 1 | 0.843 | 1.02 | 0.94 |
| Pt2–F15 | 1.960 | 1 | 0.834 | 1.02 | 0.94 |
| Pt1–F25 | 1.963 | 1 | 0.843 | 1.02 | 0.94 |
| Mn–F4 | 1.775 | 1 | 0.966 | 0.89 | 0.89 |
| Mn–F13 | 1.801 | 1 | 0.885 | 0.90 | 0.90 |
| Mn–F22 | 1.811 | 1 | 0.862 | 0.91 | 0.91 |
| Mn–F21 | 1.816 | 1 | 0.841 | 0.89 | 0.93 |
| Mn–F14 | 1.835 | 1 | 0.790 | 0.90 | 0.94 |
| Mn–F36 | 1.840 | 1 | 0.783 | 0.90 | 0.94 |
| Si–F5 | 1.672 | 1 | 0.844 | 0.69 | 0.99 |
| Si–F31 | 1.682 | 1 | 0.824 | 0.69 | 0.99 |
| Si–F7 | 1.690 | 1 | 0.805 | 0.69 | 1.00 |
| Si–F8 | 1.705 | 1 | 0.766 | 0.70 | 1.01 |
| Si–F20 | 1.715 | 1 | 0.745 | 0.70 | 1.01 |
| Si–F19 | 1.729 | 1 | 0.715 | 0.71 | 1.02 |
| Pb1–F28 | 2.286 | 1 | 0.413 | 1.23 | 1.05 |
| Pb4–F24 | 2.292 | 1 | 0.414 | 1.24 | 1.05 |
| Pb1–F35 | 2.298 | 1 | 0.403 | 1.24 | 1.06 |
| Pb4–F23 | 2.298 | 1 | 0.404 | 1.24 | 1.06 |
| Pb2–F23 | 2.321 | 1 | 0.382 | 1.25 | 1.07 |
| Pb3–F28 | 2.324 | 1 | 0.381 | 1.25 | 1.07 |
| Pb3–F35 | 2.353 | 1 | 0.356 | 1.27 | 1.08 |
| Pb2–F24 | 2.509 | 1 | 0.251 | 1.35 | 1.15 |
| Pb2–F14 | 2.526 | 1 | 0.233 | 1.36 | 1.16 |
| Pb2–F2 | 2.531 | 1 | 0.237 | 1.37 | 1.16 |
| Pb3–F20 | 2.532 | 1 | 0.230 | 1.37 | 1.16 |
| Pb3–F19 | 2.552 | 1 | 0.222 | 1.38 | 1.17 |
| Pb1–F8 | 2.578 | 1 | 0.209 | 1.39 | 1.19 |
| Pb2–F15 | 2.588 | 1 | 0.211 | 1.40 | 1.19 |
| Pb4–F30 | 2.600 | 1 | 0.211 | 1.40 | 1.20 |
| Pb4–F3 | 2.601 | 1 | 0.191 | 1.40 | 1.20 |
| Pb4–F11 | 2.608 | 1 | 0.204 | 1.41 | 1.20 |
| Pb2–F26 | 2.624 | 1 | 0.197 | 1.42 | 1.21 |
| Pb2–F6 | 2.629 | 1 | 0.193 | 1.42 | 1.21 |
| Pb4–F32 | 2.634 | 1 | 0.189 | 1.42 | 1.21 |
| Pb4–F21 | 2.641 | 1 | 0.184 | 1.45 | 1.19 |
| Pb1–F15 | 2.651 | 1 | 0.170 | 1.43 | 1.22 |
| Pb2–F5 | 2.654 | 1 | 0.173 | 1.46 | 1.19 |
| Pb3–F16 | 2.679 | 1 | 0.170 | 1.45 | 1.23 |
| Pb1–F14 | 2.680 | 1 | 0.167 | 1.45 | 1.23 |
| Pb4–F34 | 2.716 | 1 | 0.169 | 1.47 | 1.25 |
| Pb3–F21 | 2.759 | 1 | 0.149 | 1.52 | 1.24 |
| Na4–F23 | 2.177 | 1 | 0.174 | 1.00 | 1.18 |
| Na4–F29 | 2.208 | 1 | 0.144 | 1.04 | 1.17 |
| Na1–F35 | 2.209 | 1 | 0.160 | 1.02 | 1.19 |
| Na3–F16 | 2.226 | 1 | 0.144 | 1.02 | 1.20 |
| Na3–F28 | 2.237 | 1 | 0.147 | 1.03 | 1.21 |
| Na1–F34 | 2.277 | 1 | 0.124 | 1.05 | 1.23 |
| Na1–F17 | 2.293 | 1 | 0.116 | 1.05 | 1.24 |
| Na4–F19 | 2.294 | 1 | 0.123 | 1.06 | 1.24 |
| Na4–F25 | 2.300 | 1 | 0.121 | 1.06 | 1.24 |
| Na1–F13 | 2.303 | 1 | 0.114 | 1.06 | 1.24 |
| Na3–F11 | 2.324 | 1 | 0.118 | 1.07 | 1.25 |
| Na2–F24 | 2.340 | 1 | 0.115 | 1.08 | 1.26 |
| Na1–F32 | 2.345 | 1 | 0.110 | 1.08 | 1.27 |
| Na2–F22 | 2.346 | 1 | 0.102 | 1.08 | 1.27 |
| Na3–F22 | 2.362 | 1 | 0.105 | 1.09 | 1.28 |
| Na2–F6 | 2.364 | 1 | 0.100 | 1.09 | 1.28 |
| Na2–F20 | 2.365 | 1 | 0.101 | 1.09 | 1.28 |
| Na3–F12 | 2.389 | 1 | 0.099 | 1.10 | 1.29 |
| Na4–F17 | 2.392 | 1 | 0.095 | 1.10 | 1.29 |
| Na3–F24 | 2.425 | 1 | 0.091 | 1.12 | 1.31 |
| Na4–F36 | 2.461 | 1 | 0.076 | 1.13 | 1.33 |
| Na1–F25 | 2.470 | 1 | 0.082 | 1.14 | 1.33 |
| Na2–F2 | 2.534 | 1 | 0.059 | 1.17 | 1.37 |
| Na2–F8 | 2.543 | 1 | 0.064 | 1.17 | 1.37 |
| Na3–F4 | 2.556 | 1 | 0.063 | 1.18 | 1.38 |
| Na2–F18 | 2.576 | 1 | 0.054 | 1.18 | 1.39 |
| Na2–F3 | 2.651 | 1 | 0.048 | 1.19 | 1.46 |

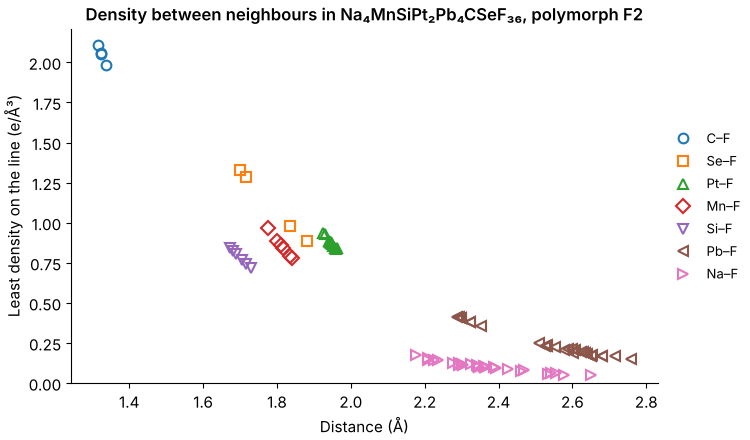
The least electron density on the straight line between each pair of neighbours, against their distance.

This is the density in e/Å³ along the densest contact of each pair of elements, against the share of the way from the first atom to the second.

| Share | C–F, 1.31 Å | Se–F, 1.70 Å | Pt–F, 1.93 Å | Mn–F, 1.77 Å | Si–F, 1.67 Å | Pb–F, 2.29 Å | Na–F, 2.18 Å |
| --- | --- | --- | --- | --- | --- | --- | --- |
| 0.15 | 12.6 | 76.4 | 99.8 | 22 | 32.7 | 42.7 | 13.2 |
| 0.20 | 4.44 | 33 | 27.7 | 15.4 | 13 | 17.9 | 5.83 |
| 0.25 | 2.54 | 12.6 | 12.3 | 9.48 | 4.95 | 8.86 | 2.47 |
| 0.30 | 2.15 | 5.03 | 6.35 | 5.14 | 2.03 | 4.21 | 1.06 |
| 0.35 | 2.11 | 2.46 | 3.35 | 2.73 | 1.09 | 2.05 | 0.475 |
| 0.40 | 2.2 | 1.61 | 1.87 | 1.57 | 0.852 | 1.07 | 0.246 |
| 0.45 | 2.38 | 1.36 | 1.2 | 1.08 | 0.887 | 0.631 | 0.176 |
| 0.50 | 2.66 | 1.35 | 0.955 | 0.966 | 1.06 | 0.448 | 0.194 |
| 0.55 | 3.08 | 1.51 | 0.961 | 1.09 | 1.36 | 0.418 | 0.285 |
| 0.60 | 3.71 | 1.87 | 1.17 | 1.44 | 1.85 | 0.514 | 0.472 |
| 0.65 | 4.63 | 2.48 | 1.62 | 2.07 | 2.6 | 0.779 | 0.833 |
| 0.70 | 5.9 | 3.48 | 2.41 | 3.09 | 3.76 | 1.34 | 1.52 |
| 0.75 | 7.52 | 5.02 | 3.76 | 4.71 | 5.5 | 2.41 | 2.77 |
| 0.80 | 9.48 | 7.18 | 5.88 | 7.08 | 7.9 | 4.41 | 5.02 |
| 0.85 | 14.1 | 9.97 | 8.79 | 10.2 | 11 | 7.79 | 8.61 |

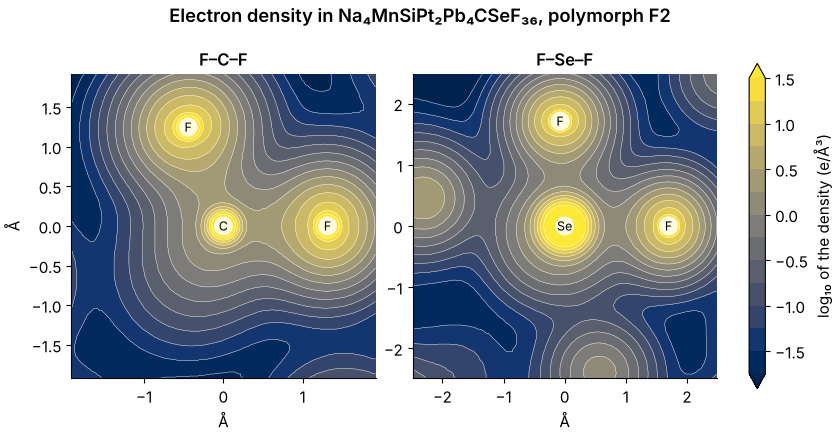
The density of all electrons in planes through F–C–F and F–Se–F, with contours a quarter of a decade apart. Atoms within 0.35 Å of a plane are labelled.

The electron localisation function, ELF, is near 1 where electrons pair, 0.5 in a uniform gas, and near 0 between closed shells. It was found from the smooth valence orbitals, as the mean of the two spins', on a grid of 50×54×56 points, so it is only qualitative near a nucleus, and means nothing inside the cores. These are its values along the same lines.

| Share | C–F | Se–F | Pt–F | Mn–F | Si–F | Pb–F | Na–F |
| --- | --- | --- | --- | --- | --- | --- | --- |
| 0.25 | 0.44 | 0.66 | 0.67 | 0.65 | 0.21 | 0.13 | 0.29 |
| 0.30 | 0.66 | 0.67 | 0.51 | 0.57 | 0.39 | 0.18 | 0.32 |
| 0.35 | 0.79 | 0.68 | 0.33 | 0.42 | 0.57 | 0.28 | 0.18 |
| 0.40 | 0.85 | 0.69 | 0.19 | 0.24 | 0.70 | 0.34 | 0.05 |
| 0.45 | 0.86 | 0.69 | 0.14 | 0.15 | 0.76 | 0.28 | 0.02 |
| 0.50 | 0.85 | 0.70 | 0.17 | 0.21 | 0.80 | 0.17 | 0.07 |
| 0.55 | 0.83 | 0.72 | 0.32 | 0.41 | 0.82 | 0.15 | 0.32 |
| 0.60 | 0.80 | 0.75 | 0.56 | 0.65 | 0.83 | 0.31 | 0.62 |
| 0.65 | 0.75 | 0.76 | 0.74 | 0.79 | 0.83 | 0.58 | 0.78 |
| 0.70 | 0.68 | 0.75 | 0.79 | 0.80 | 0.81 | 0.76 | 0.83 |
| 0.75 | 0.59 | 0.71 | 0.76 | 0.77 | 0.76 | 0.82 | 0.85 |

| Pair | Mean ELF where the density is least |
| --- | --- |
| C–F | 0.75 |
| Se–F | 0.62 |
| Pt–F | 0.20 |
| Mn–F | 0.18 |
| Si–F | 0.70 |
| Pb–F | 0.09 |
| Na–F | 0.01 |

Only the outer shell of Si counts in this ELF, which raises it beside that element even where a bond is ionic. A high value there doesn't show covalent bonding.

Its maxima above 0.6 that lie over 0.45 Å from every nucleus mark bonding pairs, lone pairs, or the closed outer shell of an anion or a cation. One this close to a heavy atom can lie inside its core. In a void with almost no density the function is unreliable. Those over 0.5 Å beyond the nearest atom's covalent radius aren't listed. This is the highest beside each site.

| Nearest site | ELF | Fractional position | Distance (Å) | Next nearest | Its distance (Å) |
| --- | --- | --- | --- | --- | --- |
| Se | 0.98 | 0.680 0.185 0.054 | 0.70 | F3 | 2.00 |
| F9 | 0.88 | 0.980 0.630 0.750 | 0.55 | C | 1.57 |
| F27 | 0.88 | 0.020 0.444 0.946 | 0.56 | C | 1.62 |
| F10 | 0.88 | 0.720 0.519 0.857 | 0.57 | C | 1.58 |
| F1 | 0.87 | 0.860 0.370 0.696 | 0.58 | C | 1.58 |
| F18 | 0.87 | 0.820 0.093 0.286 | 0.56 | Se | 1.90 |
| F32 | 0.87 | 0.160 0.778 0.268 | 0.56 | Pt1 | 2.16 |
| F33 | 0.87 | 0.960 0.204 0.071 | 0.53 | Se | 1.90 |
| F12 | 0.87 | 0.000 0.611 0.518 | 0.53 | Pt1 | 2.13 |
| F11 | 0.87 | 0.060 0.426 0.196 | 0.57 | Pt1 | 2.25 |
| F30 | 0.87 | 0.520 0.389 0.875 | 0.52 | Pt2 | 2.18 |
| F26 | 0.86 | 0.840 0.870 0.304 | 0.59 | Pt1 | 2.19 |
| F2 | 0.86 | 0.740 0.537 0.321 | 0.54 | Pt1 | 2.17 |
| F29 | 0.86 | 0.480 0.759 0.875 | 0.54 | Na4 | 2.11 |
| F25 | 0.86 | 0.860 0.630 0.071 | 0.55 | Pt1 | 2.21 |
| F6 | 0.86 | 0.640 0.519 0.661 | 0.58 | Pt2 | 2.23 |
| F16 | 0.86 | 0.200 0.463 0.679 | 0.56 | Pt2 | 2.20 |
| F34 | 0.86 | 0.200 0.593 0.911 | 0.54 | Pt2 | 2.09 |
| F15 | 0.86 | 0.260 0.722 0.607 | 0.55 | Pt2 | 2.13 |
| F3 | 0.86 | 0.700 0.389 0.196 | 0.54 | Se | 2.08 |
| F17 | 0.86 | 0.880 0.981 0.125 | 0.53 | Se | 2.04 |
| F4 | 0.86 | 0.080 0.148 0.268 | 0.55 | Mn | 2.05 |
| F31 | 0.86 | 0.760 0.241 0.821 | 0.55 | Si | 1.99 |
| F7 | 0.86 | 0.820 0.870 0.750 | 0.56 | Si | 2.02 |
| F20 | 0.86 | 0.560 0.259 0.696 | 0.55 | Si | 1.92 |
| F19 | 0.86 | 0.560 0.963 0.875 | 0.56 | Na4 | 1.86 |
| F8 | 0.86 | 0.840 0.167 0.607 | 0.55 | Si | 1.91 |
| F5 | 0.86 | 0.540 0.981 0.589 | 0.55 | Si | 1.97 |
| F36 | 0.86 | 0.560 0.000 0.232 | 0.52 | Mn | 2.01 |
| F22 | 0.85 | 0.400 0.185 0.429 | 0.55 | Mn | 2.07 |
| F14 | 0.85 | 0.320 0.889 0.339 | 0.56 | Mn | 2.05 |
| F13 | 0.85 | 0.300 0.963 0.071 | 0.54 | Mn | 2.02 |
| C | 0.85 | 0.840 0.481 0.839 | 0.61 | F10 | 0.70 |
| F21 | 0.85 | 0.400 0.259 0.107 | 0.57 | Mn | 2.06 |
| F28 | 0.85 | 0.180 0.204 0.554 | 0.53 | Na3 | 1.75 |
| F35 | 0.85 | 0.180 0.907 0.821 | 0.55 | Na1 | 1.89 |
| F23 | 0.85 | 0.540 0.759 0.143 | 0.57 | Na4 | 1.65 |
| F24 | 0.85 | 0.360 0.519 0.429 | 0.58 | Na3 | 2.02 |
| Mn | 0.73 | 0.280 0.111 0.214 | 0.47 | F4 | 1.53 |

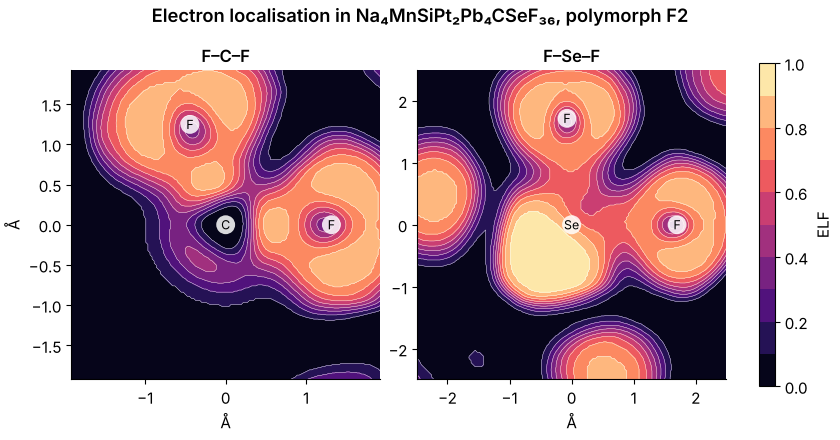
The electron localisation function of the valence electrons in planes through F–C–F and F–Se–F. Atoms within 0.35 Å of a plane are labelled, and values inside their cores mean nothing. Any specks or ragged edges where the density is low are numerical noise.

VASP averages an electron's electrostatic energy in the smooth density over a small sphere round each nucleus. Between atoms of one element, a lower energy tends to bind the core electrons more tightly. It isn't a core level, which also feels exchange and correlation, and the true shape of the atom's own shells inside its sphere. So calculated core levels can split by more or less. These are VASP's values in eV, with the atoms in order of atomic number.

```
 average (electrostatic) potential at core
       1-126.6214       2-122.9629       3-121.0224       4-121.3332       5-120.6160
       6-120.4522       7-120.9416       8-120.7525       9-120.9796      10-122.9780
      11-122.9119      12-121.0351      13-120.5711      14-120.6422      15-121.1673
      16-121.1630      17-120.8852      18-121.6435      19-122.6715      20-121.1420
      21-120.9740      22-121.0929      23-120.6424      24-119.8591      25-119.7398
      26-120.5713      27-120.9382      28-123.0598      29-120.0645      30-120.5455
      31-121.1123      32-120.5333      33-121.1834      34-122.6171      35-120.9370
      36-119.9532      37-120.9687      38 -50.7266      39 -51.0339      40 -50.5128
      41 -50.5884      42 -91.3975      43-100.8277      44 -65.6018      45-102.1372
      46-102.2234      47 -59.4925      48 -59.1288      49 -59.5139      50 -59.0775
```

| Site | Energy at the core (eV) | Below the element's mean (eV) | Madelung potential of the Bader charges (V) | Of the nominal charges (V) |
| --- | --- | --- | --- | --- |
| Na1 | -50.727 | +0.01 | -10.55 | -13.39 |
| Na2 | -51.034 | +0.32 | -10.61 | -13.54 |
| Na3 | -50.513 | -0.20 | -10.67 | -13.45 |
| Na4 | -50.588 | -0.13 | -10.17 | -12.44 |
| Mn | -100.828 | 0.00 | -23.91 | -39.22 |
| Si | -91.397 | 0.00 | -34.41 | -41.48 |
| Pt1 | -102.137 | -0.04 | -19.79 | -36.60 |
| Pt2 | -102.223 | +0.04 | -19.94 | -36.29 |
| Pb1 | -59.492 | +0.19 | -14.40 | -18.60 |
| Pb2 | -59.129 | -0.17 | -14.39 | -18.05 |
| Pb3 | -59.514 | +0.21 | -13.71 | -17.41 |
| Pb4 | -59.078 | -0.23 | -13.79 | -17.63 |
| C | -126.621 | 0.00 | -31.47 | -47.27 |
| Se | -65.602 | 0.00 | -22.80 | -36.71 |
| F1 | -122.963 | +1.83 | +12.92 | +19.39 |
| F2 | -121.022 | -0.11 | +6.87 | +12.07 |
| F3 | -121.333 | +0.20 | +8.60 | +13.10 |
| F4 | -120.616 | -0.51 | +6.83 | +11.74 |
| F5 | -120.452 | -0.68 | +12.85 | +14.63 |
| F6 | -120.942 | -0.19 | +7.29 | +13.05 |
| F7 | -120.752 | -0.38 | +12.74 | +14.30 |
| F8 | -120.980 | -0.15 | +12.23 | +13.38 |
| F9 | -122.978 | +1.85 | +13.01 | +19.71 |
| F10 | -122.912 | +1.78 | +13.22 | +20.59 |
| F11 | -121.035 | -0.09 | +7.02 | +12.58 |
| F12 | -120.571 | -0.56 | +6.61 | +12.47 |
| F13 | -120.642 | -0.49 | +8.10 | +13.17 |
| F14 | -121.167 | +0.04 | +8.74 | +13.80 |
| F15 | -121.163 | +0.03 | +7.42 | +13.06 |
| F16 | -120.885 | -0.24 | +7.44 | +12.92 |
| F17 | -121.644 | +0.51 | +8.95 | +13.53 |
| F18 | -122.671 | +1.54 | +7.35 | +12.45 |
| F19 | -121.142 | +0.01 | +13.92 | +16.52 |
| F20 | -120.974 | -0.16 | +12.80 | +14.73 |
| F21 | -121.093 | -0.04 | +9.84 | +15.69 |
| F22 | -120.642 | -0.49 | +8.44 | +13.34 |
| F23 | -119.859 | -1.27 | +7.89 | +9.29 |
| F24 | -119.740 | -1.39 | +7.85 | +8.78 |
| F25 | -120.571 | -0.56 | +7.05 | +12.36 |
| F26 | -120.938 | -0.19 | +7.21 | +12.99 |
| F27 | -123.060 | +1.93 | +13.43 | +20.15 |
| F28 | -120.064 | -1.07 | +7.25 | +8.00 |
| F29 | -120.546 | -0.58 | +6.93 | +12.81 |
| F30 | -121.112 | -0.02 | +8.11 | +14.71 |
| F31 | -120.533 | -0.60 | +13.53 | +16.69 |
| F32 | -121.183 | +0.05 | +7.45 | +13.18 |
| F33 | -122.617 | +1.49 | +7.31 | +13.05 |
| F34 | -120.937 | -0.19 | +7.74 | +13.48 |
| F35 | -119.953 | -1.18 | +7.54 | +8.48 |
| F36 | -120.969 | -0.16 | +9.66 | +16.25 |

The Madelung potentials are Ewald sums over point charges at the other nuclei. A higher one binds electrons more tightly, but it leaves out the atom's own charge and the shapes of its neighbours, so it need not follow small shifts. Their energy, E = ½ Σ qV, is -7.52 eV per atom with the Bader charges and -16.43 with the nominal ones.

## Thermal expansion and heat capacity of polymorph F2

The phonons here are calculated in the learned interatomic potential that was used for the structure search.

A harmonic crystal doesn't expand. A real one does because its frequencies change with strain, so that straining it can lower the phonons' free energy at the cost of some elastic energy. Two routes are taken. The first expands to first order about the static structure, which gives every direction. The second finds the least of the free energy over several volumes, which also gives the bulk modulus against temperature, but it keeps the static shape of the cell at each volume. Neither includes the change of frequency that the phonons' own amplitudes bring.

Polymorph F2 is an ensemble of orderings, and the values are those of ordering F2-1 (P1, 50 atoms) alone. It stands for 96% of the weight at 300 K, which is its own and that of any other orderings that weren't calculated and are assigned to it. It is periodic, so disorder among the sites isn't included.

### Polymorph F2

The ordering (P1, 50 atoms) was taken from DFT and relaxed again in the learned potential, since phonons need a structure at rest in the forces that are used. Its volume went from 13.713 to 13.876 Å³ per atom, a change of 1.2%, and the furthest that an atom moved within the cell was 0.083 Å. The conventional cell is then a = 8.278, b = 9.112 and c = 9.267 Å, with α = 88.4°, β = 89.0° and γ = 83.3°.

The force constants come from moving each of the 50 atoms of the primitive cell by ±0.02 Å along three axes, in a supercell of 3100 atoms whose shortest repeat is 36.4 Å. On a mesh of 8×6×6 wave vectors, which avoids Γ, the frequencies reach 39.54 THz and average 9.22 THz. The lowest is 0.11 THz, so none on this mesh is imaginary.

The softest interpolated modes were calculated again in supercells that hold their wave vectors, which are given in the conventional cell's reciprocal axes.

| q | Atoms in the supercell | Lowest mode as interpolated (THz) | Calculated directly (THz) |
| --- | --- | --- | --- |
| (0, 1/8, 0) | 400 | 0.08i | 0.19 |

The mesh's modes are spread as follows, per atom of the crystal. Each mode is divided among the elements by their shares of its kinetic energy.

| Frequency (THz) | All | C | F | Na | Si | Mn | Se | Pt | Pb |
| --- | --- | --- | --- | --- | --- | --- | --- | --- | --- |
| 0.00 to 1.32 | 0.1521 | 0.0015 | 0.0528 | 0.0043 | 0.0018 | 0.0025 | 0.0039 | 0.0185 | 0.0668 |
| 1.32 to 2.64 | 0.4165 | 0.0041 | 0.2250 | 0.0127 | 0.0039 | 0.0081 | 0.0161 | 0.0458 | 0.1009 |
| 2.64 to 3.95 | 0.3607 | 0.0022 | 0.2387 | 0.0352 | 0.0042 | 0.0059 | 0.0094 | 0.0126 | 0.0525 |
| 3.95 to 5.27 | 0.2107 | 0.0003 | 0.1206 | 0.0716 | 0.0014 | 0.0025 | 0.0029 | 0.0028 | 0.0086 |
| 5.27 to 6.59 | 0.1992 | 0.0000 | 0.1094 | 0.0821 | 0.0003 | 0.0005 | 0.0010 | 0.0017 | 0.0042 |
| 6.59 to 7.91 | 0.2675 | 0.0001 | 0.2359 | 0.0227 | 0.0001 | 0.0005 | 0.0024 | 0.0035 | 0.0022 |
| 7.91 to 9.23 | 0.2737 | 0.0000 | 0.2510 | 0.0059 | 0.0002 | 0.0014 | 0.0028 | 0.0112 | 0.0012 |
| 9.23 to 10.55 | 0.1385 | 0.0000 | 0.1250 | 0.0025 | 0.0002 | 0.0075 | 0.0006 | 0.0011 | 0.0016 |
| 10.55 to 11.86 | 0.1011 | 0.0000 | 0.0901 | 0.0020 | 0.0002 | 0.0030 | 0.0042 | 0.0001 | 0.0014 |
| 11.86 to 13.18 | 0.0800 | 0.0000 | 0.0775 | 0.0001 | 0.0001 | 0.0001 | 0.0020 | 0.0000 | 0.0001 |
| 13.18 to 14.50 | 0.1003 | 0.0000 | 0.0919 | 0.0002 | 0.0041 | 0.0004 | 0.0035 | 0.0001 | 0.0001 |
| 14.50 to 15.82 | 0.0997 | 0.0000 | 0.0911 | 0.0002 | 0.0059 | 0.0011 | 0.0011 | 0.0002 | 0.0001 |
| 15.82 to 17.14 | 0.0619 | 0.0000 | 0.0525 | 0.0001 | 0.0000 | 0.0023 | 0.0018 | 0.0052 | 0.0000 |
| 17.14 to 18.45 | 0.1961 | 0.0001 | 0.1737 | 0.0002 | 0.0002 | 0.0077 | 0.0003 | 0.0138 | 0.0001 |
| 18.45 to 19.77 | 0.1367 | 0.0047 | 0.1139 | 0.0001 | 0.0008 | 0.0136 | 0.0001 | 0.0033 | 0.0000 |
| 19.77 to 21.09 | 0.0317 | 0.0000 | 0.0257 | 0.0000 | 0.0035 | 0.0021 | 0.0003 | 0.0001 | 0.0000 |
| 21.09 to 22.41 | 0.0526 | 0.0000 | 0.0282 | 0.0001 | 0.0199 | 0.0005 | 0.0038 | 0.0001 | 0.0000 |
| 22.41 to 23.73 | 0.0210 | 0.0000 | 0.0159 | 0.0000 | 0.0013 | 0.0002 | 0.0035 | 0.0000 | 0.0000 |
| 23.73 to 25.05 | 0.0200 | 0.0000 | 0.0081 | 0.0000 | 0.0116 | 0.0000 | 0.0002 | 0.0000 | 0.0000 |
| 26.36 to 27.68 | 0.0200 | 0.0001 | 0.0199 | 0.0000 | 0.0000 | 0.0000 | 0.0000 | 0.0000 | 0.0000 |
| 36.91 to 38.23 | 0.0200 | 0.0158 | 0.0042 | 0.0000 | 0.0000 | 0.0000 | 0.0000 | 0.0000 | 0.0000 |
| 38.23 to 39.55 | 0.0400 | 0.0311 | 0.0088 | 0.0000 | 0.0000 | 0.0000 | 0.0000 | 0.0000 | 0.0000 |

#### Heat capacity and entropy

With x = hν/kT, a mode adds k·x²eˣ/(eˣ − 1)² to the heat capacity, k[x/(eˣ − 1) − ln(1 − e⁻ˣ)] to the entropy, and hν/2 + kT ln(1 − e⁻ˣ) to the free energy. These are averaged over the mesh, and given per atom. The mean square frequency is 141.41 THz², which corresponds to a Debye temperature of (h/k)·√(5⟨ν²⟩/3) = 737 K.

| T (K) | Free energy (meV) | Energy (meV) | Entropy (k) | Cv (k) | Cv (J/(g K)) |
| --- | --- | --- | --- | --- | --- |
| 0 | 57.19 | 57.19 | 0.0000 | 0.0000 | 0.0000 |
| 30 | 57.02 | 57.55 | 0.2051 | 0.3808 | 0.0730 |
| 40 | 56.78 | 57.95 | 0.3387 | 0.5532 | 0.1060 |
| 50 | 56.43 | 58.50 | 0.4792 | 0.7098 | 0.1360 |
| 75 | 55.02 | 60.40 | 0.8332 | 1.0486 | 0.2010 |
| 100 | 52.85 | 62.97 | 1.1745 | 1.3284 | 0.2546 |
| 125 | 49.97 | 66.09 | 1.4966 | 1.5604 | 0.2991 |
| 150 | 46.42 | 69.67 | 1.7988 | 1.7544 | 0.3363 |
| 200 | 37.46 | 77.91 | 2.3472 | 2.0551 | 0.3939 |
| 250 | 26.29 | 87.26 | 2.8301 | 2.2695 | 0.4350 |
| 300 | 13.15 | 97.38 | 3.2583 | 2.4237 | 0.4646 |
| 350 | −1.73 | 108.08 | 3.6408 | 2.5366 | 0.4862 |
| 400 | −18.17 | 119.20 | 3.9853 | 2.6209 | 0.5024 |
| 450 | −36.02 | 130.64 | 4.2978 | 2.6850 | 0.5147 |
| 500 | −55.17 | 142.32 | 4.5834 | 2.7348 | 0.5242 |
| 600 | −96.90 | 166.21 | 5.0887 | 2.8055 | 0.5377 |
| 700 | −142.67 | 190.60 | 5.5249 | 2.8518 | 0.5466 |
| 800 | −191.96 | 215.32 | 5.9079 | 2.8837 | 0.5527 |
| 900 | −244.37 | 240.28 | 6.2490 | 2.9065 | 0.5571 |
| 1000 | −299.57 | 265.40 | 6.5561 | 2.9233 | 0.5603 |

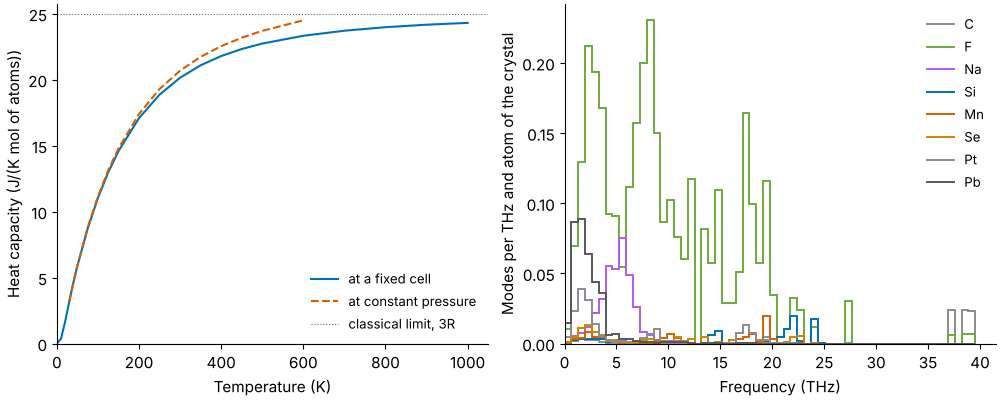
The lattice's heat capacity in F2 (left), and the density of the phonons from which it comes, divided among the elements by their shares of each mode's kinetic energy (right). The curve at constant pressure ends before the strain from warming passes 1.7% in the mean or 3% in one direction.

#### Stiffness

The cell was strained by ±0.6% in each of the six Voigt directions, with shears as engineering strains, and its atoms were relaxed each time. x, y and z are the Cartesian axes in which the conventional cell's unit vectors are a = (1.000, 0.000, 0.000), b = (0.117, 0.993, 0.000), c = (0.018, 0.026, 1.000). Stresses are in GPa, and positive in tension.

| Strain | xx | yy | zz | yz | xz | xy | Energy (meV/atom) | Largest shift (Å) |
| --- | --- | --- | --- | --- | --- | --- | --- | --- |
| +xx | 0.248 | 0.159 | 0.122 | 0.015 | −0.012 | −0.025 | 0.065 | 0.033 |
| −xx | −0.259 | −0.166 | −0.125 | −0.017 | 0.013 | 0.025 | 0.067 | 0.032 |
| +yy | 0.157 | 0.276 | 0.115 | −0.003 | −0.016 | −0.015 | 0.072 | 0.019 |
| −yy | −0.168 | −0.289 | −0.121 | 0.001 | 0.016 | 0.015 | 0.075 | 0.018 |
| +zz | 0.120 | 0.115 | 0.321 | −0.004 | −0.009 | −0.002 | 0.084 | 0.021 |
| −zz | −0.126 | −0.122 | −0.332 | 0.001 | 0.005 | −0.002 | 0.086 | 0.021 |
| +yz | 0.015 | −0.004 | −0.003 | 0.070 | 0.005 | −0.001 | 0.018 | 0.018 |
| −yz | −0.018 | 0.000 | 0.002 | −0.073 | −0.007 | 0.000 | 0.019 | 0.017 |
| +xz | −0.013 | −0.017 | −0.006 | 0.006 | 0.031 | 0.012 | 0.008 | 0.026 |
| −xz | 0.012 | 0.015 | 0.007 | −0.007 | −0.031 | −0.013 | 0.008 | 0.027 |
| +xy | −0.027 | −0.018 | −0.001 | −0.001 | 0.012 | 0.061 | 0.016 | 0.016 |
| −xy | 0.023 | 0.012 | −0.002 | 0.000 | −0.013 | −0.063 | 0.016 | 0.015 |

Each column of the stiffness is the difference between two such stresses over 0.012. So C₁₁ = (0.248 − (−0.259))/0.012 = 42.2 GPa. Making the matrix symmetric and giving it the relaxed structure's symmetry changes no entry by more than 0.1 GPa.

| C (GPa) | xx | yy | zz | yz | xz | xy |
| --- | --- | --- | --- | --- | --- | --- |
| xx | 42.2 | 27.1 | 20.5 | 2.7 | −2.1 | −4.2 |
| yy | 27.1 | 47.1 | 19.7 | −0.3 | −2.7 | −2.5 |
| zz | 20.5 | 19.7 | 54.5 | −0.4 | −1.1 | 0.1 |
| yz | 2.7 | −0.3 | −0.4 | 11.9 | 1.0 | −0.1 |
| xz | −2.1 | −2.7 | −1.1 | 1.0 | 5.2 | 2.1 |
| xy | −4.2 | −2.5 | 0.1 | −0.1 | 2.1 | 10.4 |

Its least eigenvalue is 4.2 GPa, so it resists every strain. Its inverse is the compliance S, and one over the sum of S's upper left nine entries is the static bulk modulus under even pressure, 29.7 GPa.

#### Grüneisen parameters

The force constants were calculated again in each of the twelve strained cells. A mode with eigenvector e and angular frequency ω then has γᵢ = −⟨e|∂D/∂εᵢ|e⟩/(2ω²) = −∂ln ω/∂εᵢ, where D is the dynamical matrix, and its volume parameter is the mean of γ along x, y and z. The optical modes at Γ are these. Modes within 0.005 THz share their mean. No separate long-range electric term is added to the phonons, so the splitting of longitudinal from transverse optical modes is missing at Γ and rough near it.

| Mode | THz | Mostly | γ xx | γ yy | γ zz | γ volume |
| --- | --- | --- | --- | --- | --- | --- |
| 4 | 0.86 | F 47% | 5.34 | 0.05 | −1.93 | 1.15 |
| 5 | 0.95 | F 43% | 0.45 | 1.70 | −2.49 | −0.11 |
| 6 | 1.09 | Pb 49% | 3.93 | 3.11 | −1.14 | 1.96 |
| 7 | 1.23 | Pb 47% | 1.16 | 1.96 | 1.48 | 1.53 |
| 8 | 1.26 | F 48% | 4.42 | 1.95 | 1.15 | 2.51 |
| 9 | 1.34 | Pb 54% | 0.01 | −0.43 | −1.55 | −0.66 |
| 10 | 1.46 | F 51% | 1.61 | 0.70 | −0.12 | 0.73 |
| 11 | 1.50 | F 37% | 2.03 | 1.57 | 1.14 | 1.58 |
| 12 | 1.57 | F 55% | 2.60 | 0.18 | 0.57 | 1.12 |
| 13 | 1.66 | F 48% | 0.82 | 1.02 | 1.09 | 0.98 |
| 14 | 1.68 | F 38% | 1.39 | 1.10 | −1.08 | 0.47 |
| 15 | 1.78 | F 46% | 1.52 | 1.91 | 2.18 | 1.87 |
| 16 | 1.88 | Pb 39% | 2.15 | 2.51 | 2.04 | 2.23 |
| 17 | 1.98 | F 56% | 1.39 | 0.95 | 1.89 | 1.41 |
| 18 | 2.01 | F 47% | 1.54 | 2.24 | 1.39 | 1.73 |
| 19 | 2.08 | F 74% | 2.61 | 0.99 | 1.94 | 1.85 |
| 20 | 2.15 | F 51% | 1.28 | 1.86 | 2.63 | 1.92 |
| 21 | 2.18 | F 72% | 1.49 | 2.03 | 1.61 | 1.71 |
| 22 | 2.25 | F 62% | 1.76 | 1.23 | 1.36 | 1.45 |
| 23 | 2.27 | F 58% | 0.99 | 0.18 | 2.03 | 1.07 |
| 24 | 2.34 | F 47% | 2.26 | 1.35 | 2.49 | 2.03 |
| 25 | 2.39 | F 70% | 2.50 | 1.72 | 2.33 | 2.19 |
| 26 | 2.51 | F 59% | 3.04 | 1.58 | 1.44 | 2.02 |
| 27 | 2.53 | F 59% | 1.73 | 1.65 | 1.31 | 1.56 |
| 28 | 2.58 | F 71% | 3.48 | 2.22 | 2.35 | 2.68 |
| 29 | 2.60 | F 56% | 2.00 | 2.42 | 1.85 | 2.09 |
| 30 | 2.71 | F 69% | 1.71 | 1.41 | 1.58 | 1.57 |
| 31 | 2.75 | F 68% | 2.38 | 2.20 | 2.45 | 2.34 |
| 32 | 2.86 | F 69% | 2.15 | 2.35 | 1.47 | 1.99 |
| 33 | 2.90 | F 47% | 0.81 | 1.58 | 1.33 | 1.24 |
| 34 | 2.93 | F 82% | 2.25 | 2.68 | 2.57 | 2.50 |
| 35 | 2.94 | F 52% | 1.55 | 2.32 | 1.16 | 1.68 |
| 36 | 3.15 | F 67% | 2.13 | 1.29 | 1.85 | 1.76 |
| 37 | 3.20 | F 63% | 1.83 | 2.05 | −0.08 | 1.27 |
| 38 | 3.25 | F 71% | 1.80 | 2.42 | 1.47 | 1.90 |
| 39 | 3.28 | F 74% | 1.76 | 1.14 | 1.49 | 1.46 |
| 40 | 3.41 | F 66% | 1.39 | 1.63 | 0.62 | 1.22 |
| 41 | 3.45 | F 67% | 2.09 | 1.68 | 1.42 | 1.73 |
| 42 | 3.49 | Pb 63% | 1.01 | 0.58 | 1.34 | 0.98 |
| 43 | 3.66 | F 75% | 2.28 | 0.87 | 0.21 | 1.12 |
| 44 | 3.71 | F 65% | 2.16 | 1.04 | 1.35 | 1.51 |
| 45 | 3.75 | F 77% | 2.06 | 1.68 | 1.47 | 1.74 |
| 46 | 3.87 | F 75% | 2.25 | 1.18 | 1.47 | 1.64 |
| 47 | 3.89 | F 76% | 2.13 | 1.18 | 1.37 | 1.56 |
| 48 | 4.06 | F 70% | 1.98 | 1.53 | 1.01 | 1.51 |
| 49 | 4.16 | F 57% | 1.98 | 1.12 | 1.40 | 1.50 |
| 50 | 4.48 | F 72% | 1.84 | 1.35 | 1.04 | 1.41 |
| 51 | 4.50 | Na 48% | 1.23 | 1.64 | 2.09 | 1.65 |
| 52 | 4.62 | F 53% | 1.66 | 1.13 | 0.85 | 1.21 |
| 53 | 4.67 | F 50% | 1.43 | 1.05 | 0.94 | 1.14 |
| 54 | 4.79 | Na 59% | 0.99 | 1.60 | 1.16 | 1.25 |
| 55 | 4.90 | F 76% | 1.68 | 1.97 | 1.90 | 1.85 |
| 56 | 5.02 | F 60% | 1.72 | 0.91 | 0.79 | 1.14 |
| 57 | 5.12 | F 60% | 0.94 | 1.38 | 1.45 | 1.26 |
| 58 | 5.37 | Na 68% | 1.24 | 1.38 | 1.56 | 1.39 |
| 59 | 5.55 | Na 71% | 3.99 | 2.70 | 1.24 | 2.65 |
| 60 | 5.69 | Na 59% | 1.57 | 1.82 | 1.40 | 1.60 |
| 61 | 5.77 | F 57% | 0.74 | 0.80 | 1.51 | 1.01 |
| 62 | 5.95 | F 76% | 1.04 | 1.78 | −0.41 | 0.80 |
| 63 | 6.03 | F 55% | 1.12 | 1.33 | 1.15 | 1.20 |
| 64 | 6.25 | F 88% | 0.58 | 0.48 | 0.16 | 0.41 |
| 65 | 6.28 | F 65% | 1.17 | 1.33 | 1.27 | 1.26 |
| 66 | 6.34 | F 70% | 1.04 | 1.09 | 0.83 | 0.98 |
| 67 | 6.49 | F 53% | 0.62 | 1.04 | 1.28 | 0.98 |
| 68 | 6.63 | F 63% | 0.57 | 0.82 | 1.06 | 0.82 |
| 69 | 6.78 | F 94% | 0.76 | 0.44 | 0.48 | 0.56 |
| 70 | 6.84 | F 88% | 0.61 | 0.73 | 0.59 | 0.65 |
| 71 | 6.88 | F 88% | 0.62 | 0.74 | 0.22 | 0.52 |
| 72 | 6.95 | F 76% | 0.39 | 0.58 | 0.86 | 0.61 |
| 73 | 7.06 | F 90% | 0.40 | 0.50 | 0.23 | 0.37 |
| 74 | 7.25 | F 93% | 0.51 | 0.65 | 0.65 | 0.60 |
| 75 | 7.43 | F 89% | 0.62 | 0.64 | 0.46 | 0.57 |
| 76 | 7.43 | F 92% | 0.62 | 0.64 | 0.46 | 0.57 |
| 77 | 7.57 | F 93% | 0.57 | 0.71 | 0.63 | 0.64 |
| 78 | 7.61 | F 93% | 0.81 | 0.90 | 1.03 | 0.92 |
| 79 | 7.66 | F 93% | 0.63 | 0.42 | 0.51 | 0.52 |
| 80 | 7.85 | F 91% | 0.59 | 0.49 | 0.43 | 0.51 |
| 81 | 7.94 | F 88% | 0.41 | 0.32 | 0.51 | 0.41 |
| 82 | 7.98 | F 93% | 0.34 | 0.55 | 0.55 | 0.48 |
| 83 | 8.13 | F 94% | 0.50 | 0.26 | 0.50 | 0.42 |
| 84 | 8.14 | F 94% | 0.45 | 0.52 | 0.89 | 0.62 |
| 85 | 8.19 | F 90% | 0.90 | 0.63 | 0.57 | 0.70 |
| 86 | 8.21 | F 93% | 0.52 | 0.37 | 0.62 | 0.50 |
| 87 | 8.32 | F 93% | 0.27 | 0.51 | 0.58 | 0.46 |
| 88 | 8.35 | F 96% | 0.38 | 0.65 | 0.47 | 0.50 |
| 89 | 8.51 | F 94% | 0.54 | 0.51 | 0.81 | 0.62 |
| 90 | 8.64 | F 87% | 0.25 | 0.07 | 0.38 | 0.23 |
| 91 | 8.76 | F 93% | 0.54 | 0.50 | 0.61 | 0.55 |
| 92 | 8.78 | F 88% | 0.43 | 0.49 | 0.47 | 0.46 |
| 93 | 8.97 | F 88% | 0.27 | 0.07 | 0.47 | 0.27 |
| 94 | 9.15 | F 90% | 0.40 | 0.45 | 0.82 | 0.56 |
| 95 | 9.20 | F 90% | 0.48 | 0.70 | 0.81 | 0.66 |
| 96 | 9.41 | F 95% | 0.51 | 0.88 | 0.70 | 0.70 |
| 97 | 9.61 | F 89% | 0.39 | 0.30 | 0.54 | 0.41 |
| 98 | 9.91 | F 85% | 0.48 | 0.38 | 0.29 | 0.38 |
| 99 | 9.97 | F 88% | 0.48 | 0.15 | 0.60 | 0.41 |
| 100 | 10.04 | F 97% | 0.33 | 0.27 | 0.23 | 0.28 |
| 101 | 10.27 | F 87% | 0.40 | 0.58 | 0.55 | 0.51 |
| 102 | 10.55 | F 91% | 0.57 | 0.57 | 1.09 | 0.74 |
| 103 | 10.90 | F 90% | 0.38 | 0.52 | 0.62 | 0.51 |
| 104 | 11.11 | F 82% | 0.16 | 0.24 | 0.46 | 0.28 |
| 105 | 11.35 | F 91% | 0.36 | 0.38 | 0.76 | 0.50 |
| 106 | 11.56 | F 95% | 0.15 | 0.93 | 1.06 | 0.71 |
| 107 | 11.92 | F 99% | −0.02 | 0.04 | 0.16 | 0.06 |
| 108 | 12.03 | F 99% | 0.25 | 0.25 | 0.14 | 0.21 |
| 109 | 12.06 | F 91% | 0.07 | 0.37 | 0.30 | 0.25 |
| 110 | 12.37 | F 98% | 0.40 | 0.40 | 0.47 | 0.42 |
| 111 | 13.22 | F 100% | 0.14 | 0.10 | 0.12 | 0.12 |
| 112 | 13.56 | F 100% | 0.29 | 0.18 | 0.15 | 0.21 |
| 113 | 13.73 | F 77% | 0.51 | 0.35 | −0.22 | 0.21 |
| 114 | 13.94 | F 96% | 0.35 | 0.35 | 0.57 | 0.42 |
| 115 | 14.32 | F 84% | 0.18 | 0.27 | 0.35 | 0.27 |
| 116 | 14.54 | F 84% | 0.22 | 0.28 | 0.15 | 0.21 |
| 117 | 14.69 | F 85% | 0.18 | 0.18 | 0.24 | 0.20 |
| 118 | 14.93 | F 92% | 0.37 | 0.45 | 0.36 | 0.39 |
| 119 | 15.00 | F 98% | 0.29 | 0.38 | 0.29 | 0.32 |
| 120 | 15.51 | F 94% | 0.44 | 0.16 | 0.35 | 0.32 |
| 121 | 16.25 | F 92% | 0.17 | 0.41 | 0.42 | 0.33 |
| 122 | 16.47 | F 79% | 0.25 | 0.26 | 0.45 | 0.32 |
| 123 | 16.89 | F 84% | 0.41 | 0.19 | 0.45 | 0.35 |
| 124 | 17.12 | F 76% | 0.28 | 0.30 | 0.42 | 0.33 |
| 125 | 17.29 | F 90% | 0.04 | 0.29 | 0.26 | 0.20 |
| 126 | 17.50 | F 86% | 0.35 | 0.28 | 0.35 | 0.32 |
| 127 | 17.59 | F 94% | 0.26 | 0.30 | 0.23 | 0.26 |
| 128 | 17.69 | F 92% | 0.44 | 0.44 | 0.38 | 0.42 |
| 129 | 17.72 | F 93% | 0.33 | 0.43 | 0.23 | 0.33 |
| 130 | 17.82 | F 89% | 0.38 | 0.31 | 0.27 | 0.32 |
| 131 | 17.95 | F 93% | 0.16 | 0.22 | 0.20 | 0.19 |
| 132 | 18.08 | F 93% | 0.36 | 0.36 | 0.29 | 0.34 |
| 133 | 18.26 | F 75% | 0.33 | 0.38 | 0.37 | 0.36 |
| 134 | 18.63 | F 91% | 0.32 | −0.11 | 0.45 | 0.22 |
| 135 | 18.89 | F 92% | 0.03 | 0.03 | 0.00 | 0.02 |
| 136 | 19.18 | F 92% | 0.09 | 0.18 | 0.10 | 0.13 |
| 137 | 19.21 | F 92% | 0.16 | 0.06 | 0.06 | 0.09 |
| 138 | 19.26 | F 71% | 0.11 | 0.10 | 0.07 | 0.09 |
| 139 | 19.33 | F 82% | 0.14 | 0.36 | 0.14 | 0.21 |
| 140 | 19.46 | F 63% | 0.30 | 0.21 | −0.04 | 0.16 |
| 141 | 20.04 | F 97% | 0.20 | 0.25 | 0.25 | 0.24 |
| 142 | 20.99 | Si 48% | 0.04 | 0.02 | 0.37 | 0.14 |
| 143 | 21.75 | F 71% | 0.09 | −0.06 | 0.08 | 0.04 |
| 144 | 22.09 | Si 59% | 0.43 | 0.60 | 0.34 | 0.46 |
| 145 | 22.83 | F 78% | −0.05 | 0.15 | 0.07 | 0.06 |
| 146 | 24.10 | Si 57% | 0.00 | −0.06 | −0.22 | −0.09 |
| 147 | 27.64 | F 100% | 0.10 | 0.06 | 0.02 | 0.06 |
| 148 | 37.28 | C 79% | −0.03 | −0.02 | 0.08 | 0.01 |
| 149 | 38.61 | C 78% | 0.03 | −0.01 | −0.02 | 0.00 |
| 150 | 39.29 | C 77% | 0.09 | 0.07 | −0.06 | 0.03 |

Over the whole mesh, with the branches numbered by frequency at each wave vector:

| Branch | Range (THz) | Mean γ | Its standard deviation | Heat capacity at 300 K (k) | Mostly |
| --- | --- | --- | --- | --- | --- |
| 1 | 0.11 to 0.80 | 0.02 | 1.49 | 0.999 | Pb 46% |
| 2 | 0.21 to 0.87 | 0.79 | 1.01 | 0.999 | Pb 44% |
| 3 | 0.38 to 1.01 | 0.73 | 0.97 | 0.998 | Pb 44% |
| 4 | 0.79 to 1.11 | 0.97 | 0.87 | 0.998 | Pb 47% |
| 5 | 0.95 to 1.18 | 0.93 | 0.91 | 0.998 | Pb 45% |
| 6 | 1.07 to 1.22 | 1.23 | 0.79 | 0.997 | Pb 42% |
| 7 | 1.15 to 1.32 | 0.65 | 1.13 | 0.997 | Pb 42% |
| 8 | 1.23 to 1.40 | 0.69 | 1.06 | 0.996 | Pb 39% |
| 9 | 1.32 to 1.45 | 0.45 | 0.90 | 0.996 | F 38% |
| 10 | 1.37 to 1.50 | 0.89 | 0.73 | 0.996 | F 42% |
| 11 | 1.46 to 1.57 | 1.29 | 0.51 | 0.995 | F 43% |
| 12 | 1.53 to 1.64 | 1.44 | 0.36 | 0.995 | F 43% |
| 13 | 1.59 to 1.72 | 1.55 | 0.50 | 0.994 | F 43% |
| 14 | 1.65 to 1.79 | 1.55 | 0.35 | 0.994 | F 45% |
| 15 | 1.72 to 1.87 | 1.73 | 0.26 | 0.993 | F 51% |
| 16 | 1.83 to 1.93 | 1.81 | 0.36 | 0.993 | F 52% |
| 17 | 1.89 to 2.03 | 1.69 | 0.22 | 0.992 | F 53% |
| 18 | 1.93 to 2.07 | 1.78 | 0.24 | 0.991 | F 56% |
| 19 | 2.01 to 2.13 | 1.63 | 0.34 | 0.991 | F 59% |
| 20 | 2.08 to 2.19 | 1.77 | 0.25 | 0.990 | F 54% |
| 21 | 2.15 to 2.25 | 1.70 | 0.30 | 0.990 | F 56% |
| 22 | 2.21 to 2.31 | 1.76 | 0.27 | 0.989 | F 60% |
| 23 | 2.27 to 2.38 | 1.79 | 0.32 | 0.988 | F 62% |
| 24 | 2.32 to 2.42 | 1.84 | 0.26 | 0.988 | F 62% |
| 25 | 2.37 to 2.48 | 1.91 | 0.28 | 0.987 | F 63% |
| 26 | 2.43 to 2.53 | 1.99 | 0.31 | 0.987 | F 63% |
| 27 | 2.48 to 2.59 | 2.11 | 0.38 | 0.986 | F 65% |
| 28 | 2.52 to 2.63 | 2.11 | 0.29 | 0.986 | F 70% |
| 29 | 2.60 to 2.68 | 2.13 | 0.24 | 0.985 | F 67% |
| 30 | 2.66 to 2.78 | 2.04 | 0.26 | 0.984 | F 71% |
| 31 | 2.74 to 2.83 | 1.87 | 0.21 | 0.984 | F 71% |
| 32 | 2.80 to 2.89 | 1.95 | 0.22 | 0.983 | F 71% |
| 33 | 2.84 to 2.94 | 1.85 | 0.25 | 0.982 | F 67% |
| 34 | 2.88 to 3.00 | 1.72 | 0.25 | 0.982 | F 62% |
| 35 | 2.94 to 3.07 | 1.82 | 0.21 | 0.981 | F 63% |
| 36 | 3.06 to 3.18 | 1.37 | 0.31 | 0.980 | F 67% |
| 37 | 3.12 to 3.24 | 1.56 | 0.28 | 0.979 | F 64% |
| 38 | 3.19 to 3.30 | 1.57 | 0.29 | 0.978 | F 63% |
| 39 | 3.27 to 3.39 | 1.45 | 0.24 | 0.977 | F 62% |
| 40 | 3.36 to 3.47 | 1.47 | 0.26 | 0.975 | F 61% |
| 41 | 3.44 to 3.54 | 1.40 | 0.28 | 0.975 | F 56% |
| 42 | 3.50 to 3.60 | 1.41 | 0.20 | 0.974 | F 54% |
| 43 | 3.62 to 3.69 | 1.48 | 0.18 | 0.972 | F 68% |
| 44 | 3.66 to 3.81 | 1.41 | 0.17 | 0.971 | F 72% |
| 45 | 3.74 to 3.86 | 1.45 | 0.22 | 0.970 | F 74% |
| 46 | 3.81 to 3.93 | 1.48 | 0.23 | 0.969 | F 75% |
| 47 | 3.89 to 4.03 | 1.76 | 0.18 | 0.967 | F 73% |
| 48 | 3.99 to 4.13 | 1.57 | 0.27 | 0.966 | F 66% |
| 49 | 4.18 to 4.38 | 1.41 | 0.17 | 0.961 | F 62% |
| 50 | 4.39 to 4.49 | 1.45 | 0.15 | 0.959 | F 56% |
| 51 | 4.46 to 4.57 | 1.51 | 0.28 | 0.958 | F 47% |
| 52 | 4.52 to 4.68 | 1.32 | 0.14 | 0.956 | Na 49% |
| 53 | 4.65 to 4.76 | 1.24 | 0.12 | 0.954 | Na 47% |
| 54 | 4.77 to 4.90 | 1.12 | 0.14 | 0.952 | F 58% |
| 55 | 4.84 to 5.00 | 1.33 | 0.26 | 0.950 | F 67% |
| 56 | 4.92 to 5.06 | 1.36 | 0.19 | 0.948 | F 63% |
| 57 | 5.05 to 5.23 | 1.49 | 0.17 | 0.946 | F 58% |
| 58 | 5.31 to 5.42 | 1.53 | 0.10 | 0.941 | Na 68% |
| 59 | 5.53 to 5.62 | 2.01 | 0.19 | 0.936 | Na 64% |
| 60 | 5.61 to 5.75 | 1.38 | 0.12 | 0.934 | Na 51% |
| 61 | 5.73 to 5.89 | 1.37 | 0.21 | 0.931 | Na 53% |
| 62 | 5.88 to 6.00 | 1.04 | 0.20 | 0.928 | F 67% |
| 63 | 6.03 to 6.13 | 1.27 | 0.34 | 0.925 | F 57% |
| 64 | 6.21 to 6.31 | 0.69 | 0.22 | 0.921 | F 79% |
| 65 | 6.26 to 6.34 | 0.79 | 0.17 | 0.919 | F 77% |
| 66 | 6.30 to 6.49 | 0.95 | 0.14 | 0.917 | F 71% |
| 67 | 6.50 to 6.60 | 1.03 | 0.07 | 0.913 | F 52% |
| 68 | 6.60 to 6.71 | 0.70 | 0.10 | 0.910 | F 70% |
| 69 | 6.68 to 6.79 | 0.57 | 0.06 | 0.908 | F 86% |
| 70 | 6.76 to 6.86 | 0.61 | 0.06 | 0.907 | F 87% |
| 71 | 6.84 to 6.92 | 0.55 | 0.09 | 0.905 | F 87% |
| 72 | 6.94 to 7.04 | 0.66 | 0.04 | 0.902 | F 81% |
| 73 | 7.07 to 7.22 | 0.49 | 0.10 | 0.898 | F 89% |
| 74 | 7.20 to 7.31 | 0.54 | 0.08 | 0.895 | F 92% |
| 75 | 7.30 to 7.42 | 0.57 | 0.08 | 0.893 | F 91% |
| 76 | 7.32 to 7.46 | 0.58 | 0.06 | 0.891 | F 93% |
| 77 | 7.54 to 7.59 | 0.64 | 0.08 | 0.886 | F 95% |
| 78 | 7.57 to 7.64 | 0.71 | 0.08 | 0.885 | F 94% |
| 79 | 7.65 to 7.76 | 0.79 | 0.10 | 0.883 | F 92% |
| 80 | 7.76 to 7.85 | 0.62 | 0.11 | 0.880 | F 92% |
| 81 | 7.85 to 7.98 | 0.42 | 0.05 | 0.876 | F 89% |
| 82 | 7.93 to 8.05 | 0.48 | 0.08 | 0.874 | F 91% |
| 83 | 8.04 to 8.14 | 0.46 | 0.07 | 0.872 | F 94% |
| 84 | 8.11 to 8.21 | 0.56 | 0.08 | 0.869 | F 91% |
| 85 | 8.15 to 8.28 | 0.50 | 0.10 | 0.867 | F 92% |
| 86 | 8.21 to 8.33 | 0.47 | 0.09 | 0.866 | F 94% |
| 87 | 8.31 to 8.41 | 0.49 | 0.06 | 0.863 | F 95% |
| 88 | 8.35 to 8.48 | 0.58 | 0.09 | 0.861 | F 93% |
| 89 | 8.51 to 8.63 | 0.48 | 0.08 | 0.857 | F 91% |
| 90 | 8.63 to 8.74 | 0.36 | 0.06 | 0.853 | F 91% |
| 91 | 8.74 to 8.82 | 0.39 | 0.07 | 0.851 | F 89% |
| 92 | 8.78 to 8.91 | 0.45 | 0.07 | 0.849 | F 92% |
| 93 | 8.92 to 9.10 | 0.49 | 0.13 | 0.843 | F 90% |
| 94 | 9.06 to 9.22 | 0.48 | 0.09 | 0.840 | F 91% |
| 95 | 9.22 to 9.36 | 0.55 | 0.10 | 0.835 | F 92% |
| 96 | 9.35 to 9.50 | 0.74 | 0.07 | 0.830 | F 91% |
| 97 | 9.58 to 9.75 | 0.43 | 0.04 | 0.822 | F 88% |
| 98 | 9.84 to 10.00 | 0.44 | 0.03 | 0.814 | F 89% |
| 99 | 9.96 to 10.05 | 0.39 | 0.05 | 0.811 | F 89% |
| 100 | 10.04 to 10.13 | 0.34 | 0.05 | 0.808 | F 93% |
| 101 | 10.28 to 10.61 | 0.60 | 0.07 | 0.798 | F 89% |
| 102 | 10.56 to 10.73 | 0.61 | 0.12 | 0.790 | F 88% |
| 103 | 10.82 to 10.97 | 0.50 | 0.07 | 0.781 | F 89% |
| 104 | 11.10 to 11.23 | 0.32 | 0.03 | 0.771 | F 82% |
| 105 | 11.32 to 11.49 | 0.56 | 0.04 | 0.764 | F 91% |
| 106 | 11.56 to 11.75 | 0.69 | 0.05 | 0.756 | F 94% |
| 107 | 11.90 to 11.92 | 0.05 | 0.01 | 0.745 | F 99% |
| 108 | 12.03 to 12.04 | 0.22 | 0.00 | 0.741 | F 100% |
| 109 | 12.06 to 12.09 | 0.26 | 0.01 | 0.739 | F 90% |
| 110 | 12.36 to 12.44 | 0.39 | 0.01 | 0.728 | F 98% |
| 111 | 13.21 to 13.22 | 0.12 | 0.00 | 0.698 | F 100% |
| 112 | 13.56 to 13.56 | 0.21 | 0.00 | 0.685 | F 100% |
| 113 | 13.65 to 13.93 | 0.20 | 0.01 | 0.679 | F 78% |
| 114 | 13.95 to 13.99 | 0.42 | 0.01 | 0.670 | F 96% |
| 115 | 14.32 to 14.40 | 0.27 | 0.01 | 0.656 | F 85% |
| 116 | 14.50 to 14.59 | 0.27 | 0.02 | 0.649 | F 86% |
| 117 | 14.68 to 14.77 | 0.19 | 0.02 | 0.642 | F 85% |
| 118 | 14.79 to 14.94 | 0.35 | 0.03 | 0.637 | F 93% |
| 119 | 15.00 to 15.15 | 0.34 | 0.01 | 0.630 | F 97% |
| 120 | 15.48 to 15.66 | 0.31 | 0.01 | 0.611 | F 95% |
| 121 | 16.25 to 16.32 | 0.33 | 0.00 | 0.585 | F 90% |
| 122 | 16.47 to 16.78 | 0.32 | 0.01 | 0.573 | F 82% |
| 123 | 16.82 to 17.14 | 0.35 | 0.01 | 0.561 | F 83% |
| 124 | 17.10 to 17.32 | 0.30 | 0.03 | 0.551 | F 83% |
| 125 | 17.29 to 17.41 | 0.23 | 0.02 | 0.546 | F 90% |
| 126 | 17.50 to 17.59 | 0.31 | 0.03 | 0.539 | F 89% |
| 127 | 17.54 to 17.65 | 0.30 | 0.03 | 0.537 | F 92% |
| 128 | 17.65 to 17.72 | 0.36 | 0.04 | 0.534 | F 91% |
| 129 | 17.72 to 17.77 | 0.34 | 0.04 | 0.532 | F 91% |
| 130 | 17.76 to 17.94 | 0.29 | 0.05 | 0.528 | F 87% |
| 131 | 17.95 to 18.03 | 0.25 | 0.03 | 0.523 | F 93% |
| 132 | 18.08 to 18.19 | 0.36 | 0.01 | 0.519 | F 91% |
| 133 | 18.19 to 18.49 | 0.35 | 0.01 | 0.511 | F 75% |
| 134 | 18.63 to 18.72 | 0.22 | 0.01 | 0.499 | F 90% |
| 135 | 18.88 to 18.90 | 0.03 | 0.01 | 0.492 | F 92% |
| 136 | 19.18 to 19.21 | 0.11 | 0.01 | 0.481 | F 92% |
| 137 | 19.21 to 19.22 | 0.09 | 0.01 | 0.480 | F 92% |
| 138 | 19.26 to 19.33 | 0.21 | 0.03 | 0.478 | F 83% |
| 139 | 19.32 to 19.55 | 0.14 | 0.04 | 0.474 | F 68% |
| 140 | 19.47 to 19.90 | 0.17 | 0.04 | 0.464 | F 62% |
| 141 | 20.04 to 20.09 | 0.23 | 0.00 | 0.452 | F 97% |
| 142 | 21.00 to 21.34 | 0.16 | 0.02 | 0.417 | Si 49% |
| 143 | 21.74 to 21.95 | 0.06 | 0.02 | 0.395 | F 71% |
| 144 | 22.10 to 22.54 | 0.41 | 0.04 | 0.381 | Si 56% |
| 145 | 22.80 to 22.98 | 0.07 | 0.01 | 0.364 | F 77% |
| 146 | 24.11 to 24.41 | −0.09 | 0.01 | 0.325 | Si 58% |
| 147 | 27.64 to 27.65 | 0.06 | 0.00 | 0.241 | F 100% |
| 148 | 37.29 to 37.51 | 0.01 | 0.00 | 0.091 | C 79% |
| 149 | 38.61 to 38.82 | 0.00 | 0.00 | 0.079 | C 78% |
| 150 | 39.29 to 39.54 | 0.03 | 0.00 | 0.073 | C 77% |

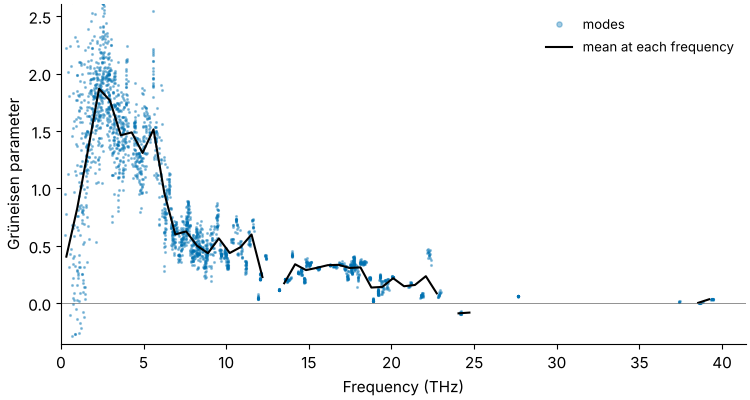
The volume Grüneisen parameters of 2,500 modes of F2 picked at random from the mesh, of which 26 lie outside the plot. A positive one softens as the crystal swells. Modes with a negative one hold 2.0% of the heat capacity at 300 K.

#### Expansion to first order

Warming at a fixed cell builds up a thermal pressure, positive in compression, whose slope with temperature is Σ c·γᵢ/V over the modes, where c is a mode's heat capacity. Letting the cell yield turns that into α = S·Σ c·γ/V. At 300 K, Cv = 2.4237 k per atom and V = 13.876 Å³ per atom, so Cv/V = 2.4115 MPa/K.

| Direction | γ, weighted by heat capacity | Thermal pressure's slope (MPa/K) | α (10⁻⁶/K) |
| --- | --- | --- | --- |
| xx | 1.163 | 2.804 | 48.60 |
| yy | 0.919 | 2.217 | 13.73 |
| zz | 0.806 | 1.943 | 12.57 |
| yz | 0.228 | 0.549 | 36.26 |
| xz | −0.059 | −0.142 | −4.36 |
| xy | −0.116 | −0.280 | −3.23 |

The first three add up to a volume coefficient of 74.9×10⁻⁶/K, and the shears are engineering strains. The tensor's principal values are −5.0, 30.9, 49.0×10⁻⁶/K. Zero-point motion alone swells the static cell by 1.01% in volume. The heat capacity at constant pressure adds T·V·α·C·α, which is 0.0641 k per atom at 300 K.

| T (K) | γ = αBV/Cv | α along a (10⁻⁶/K) | along b | along c | α volume | Volume over the static one (%) | Cp (J/(K mol of atoms)) |
| --- | --- | --- | --- | --- | --- | --- | --- |
| 30 | 1.153 | 16.48 | −0.23 | −0.81 | 14.69 | 1.027 | 3.173 |
| 40 | 1.260 | 22.29 | 1.21 | 0.74 | 23.32 | 1.046 | 4.613 |
| 50 | 1.295 | 26.99 | 2.64 | 2.17 | 30.77 | 1.074 | 5.926 |
| 75 | 1.269 | 34.91 | 5.70 | 5.03 | 44.52 | 1.169 | 8.779 |
| 100 | 1.203 | 39.51 | 7.92 | 7.17 | 53.46 | 1.292 | 11.151 |
| 125 | 1.140 | 42.35 | 9.51 | 8.78 | 59.54 | 1.434 | 13.129 |
| 150 | 1.088 | 44.24 | 10.68 | 10.01 | 63.85 | 1.588 | 14.794 |
| 200 | 1.010 | 46.52 | 12.24 | 11.70 | 69.44 | 1.923 | 17.402 |
| 250 | 0.958 | 47.80 | 13.20 | 12.76 | 72.77 | 2.279 | 19.293 |
| 300 | 0.923 | 48.60 | 13.84 | 13.44 | 74.90 | 2.649 | 20.685 |
| 350 | 0.899 | 49.13 | 14.26 | 13.91 | 76.33 | 3.027 | 21.732 |
| 400 | 0.882 | 49.50 | 14.57 | 14.23 | 77.34 | 3.411 | 22.540 |
| 450 | 0.869 | 49.76 | 14.79 | 14.46 | 78.06 | 3.800 | 23.180 |
| 500 | 0.859 | 49.96 | 14.96 | 14.64 | 78.60 | 4.192 | 23.700 |
| 600 | 0.845 | 50.23 | 15.18 | 14.87 | 79.34 | 4.982 | 24.498 |

Under 30 K the mesh is too coarse for the few modes that count. By 700 K the strain from warming has passed 1.7% in the mean or 3% in one direction, and a theory of first order gives no value.

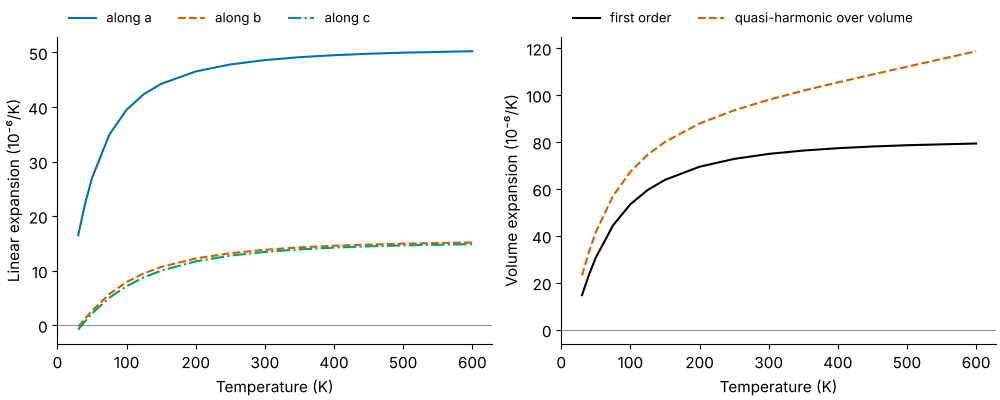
The coefficients of thermal expansion of F2, along the conventional cell's axes to first order (left) and of its volume (right). The first-order curves end before the strain from warming passes 1.7% in the mean or 3% in one direction. The quasi-harmonic curve ends where its least free energy leaves the volumes in the fit, or at 1,000 K.

#### The quasi-harmonic approximation over volume

At each of these volumes the cell's shape and the atoms were relaxed in the static potential, and the phonons were calculated again. Energies are in meV per atom, the static one being measured from the static minimum.

| Change (%) | Volume (Å³/atom) | Static energy | Static pressure (GPa) | Lowest mode (THz) | Mean (THz) | Phonons' free energy at 0 K | 300 K | 600 K | 900 K | In the fit |
| --- | --- | --- | --- | --- | --- | --- | --- | --- | --- | --- |
| −3.5 | 13.390 | 1.72 | 1.184 | 0.11 | 9.390 | 58.25 | 16.04 | −91.44 | −236.29 | yes |
| −2.0 | 13.599 | 0.54 | 0.641 | 0.10 | 9.313 | 57.77 | 14.77 | −93.85 | −239.85 | yes |
| −1.0 | 13.737 | 0.13 | 0.308 | 0.11 | 9.264 | 57.47 | 13.91 | −95.46 | −242.25 | yes |
| 0.0 | 13.876 | 0.00 | 0.000 | 0.10 | 9.219 | 57.19 | 13.15 | −96.89 | −244.36 | yes |
| 1.0 | 14.015 | 0.13 | −0.287 | 0.11 | 9.179 | 56.94 | 12.53 | −98.05 | −246.08 | yes |
| 2.0 | 14.154 | 0.49 | −0.546 | 0.09 | 9.136 | 56.67 | 11.69 | −99.65 | −248.45 | yes |
| 3.5 | 14.362 | 1.44 | −0.905 | 0.10 | 9.080 | 56.33 | 10.69 | −101.55 | −251.28 | yes |
| 5.0 | 14.570 | 2.82 | −1.217 | 0.07 | 9.027 | 56.00 | 9.63 | −103.57 | −254.28 | yes |
| 7.0 | 14.847 | 5.24 | −1.563 | 0.05 | 8.961 | 55.59 | 8.13 | −106.47 | −258.59 | yes |
| 9.5 | 15.194 | 9.02 | −1.919 | 0.03i | 8.893 | 55.17 | 6.66 | −109.29 | −262.78 | no |

Modes that are imaginary or under 0.1 THz are left out of the sums, and take their entropy with them. So the fit uses the longest run of volumes round the static one in which a real lowest mode keeps a third of its frequency, the share that is left out changes by under 0.05%, the cell relaxed, and the results lie on smooth curves.

The static energy is fitted by a third-order Birch–Murnaghan curve, which gives the calculated pressures within 0.01 GPa, and the phonons' free energy by a parabola, which misses it at 300 K by at most 0.085 meV per atom. Their sum F is least at the equilibrium volume. There B = V·∂²F/∂V², α = (∂s/∂V)/B with s the entropy, and Cp = Cv + T·V·B·α².

| T (K) | Volume (Å³/atom) | B (GPa) | α volume (10⁻⁶/K) | The same to first order | Cp (J/(K mol of atoms)) |
| --- | --- | --- | --- | --- | --- |
| 0 | 14.0224 | 29.0 | 0.0 | 0.0 | 0.000 |
| 50 | 14.0351 | 28.6 | 41.6 | 30.8 | 6.021 |
| 75 | 14.0526 | 28.3 | 57.1 | 44.5 | 8.880 |
| 100 | 14.0745 | 27.9 | 67.3 | 53.5 | 11.254 |
| 125 | 14.0996 | 27.6 | 74.6 | 59.5 | 13.236 |
| 150 | 14.1269 | 27.2 | 80.0 | 63.9 | 14.905 |
| 200 | 14.1867 | 26.5 | 87.9 | 69.4 | 17.526 |
| 250 | 14.2511 | 25.7 | 93.5 | 72.8 | 19.434 |
| 300 | 14.3196 | 25.0 | 98.0 | 74.9 | 20.848 |
| 350 | 14.3914 | 24.2 | 101.9 | 76.3 | 21.923 |
| 400 | 14.4660 | 23.5 | 105.4 | 77.3 | 22.764 |
| 450 | 14.5436 | 22.8 | 108.8 | 78.1 | 23.444 |
| 500 | 14.6241 | 22.0 | 112.1 | 78.6 | 24.010 |
| 600 | 14.7939 | 20.6 | 118.7 | 79.3 | 24.922 |

By 700 K the least free energy has left the volumes in the fit, and no value is given.

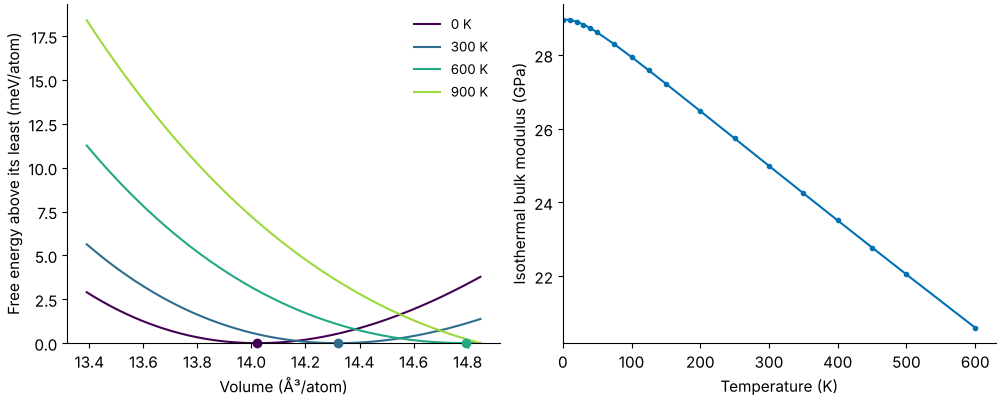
The fitted quasi-harmonic free energy of F2 against volume, each curve measured from its own lowest value, with a dot on each minimum that lies inside the range (left). The bulk modulus is the curvature at the minimum (right).

#### Error bars

The first-order calculation was repeated with a supercell of 1150 atoms, a mesh of 6×4×4 and strains of ±1.0%. Its lowest mode is 0.19 THz. At 300 K the two runs give the following.

| Run | α along a (10⁻⁶/K) | along b | along c | α volume | γ = αBV/Cv | Static B (GPa) | Cp (J/(K mol of atoms)) | Entropy (J/(K mol of atoms)) |
| --- | --- | --- | --- | --- | --- | --- | --- | --- |
| Main | 48.60 | 13.84 | 13.44 | 74.90 | 0.92 | 29.73 | 20.68 | 27.09 |
| Repeated | 42.73 | 15.10 | 25.74 | 83.67 | 1.03 | 29.80 | 20.74 | 27.11 |

The fit over volume was repeated without an outer volume.

| Fit | B (GPa) | α volume (10⁻⁶/K) |
| --- | --- | --- |
| All volumes | 24.99 | 97.98 |
| Without the smallest | 24.06 | 101.83 |
| Without the largest | 26.68 | 87.62 |

| Value | Source | Arithmetic | Change |
| --- | --- | --- | --- |
| Volume expansion, first order (10⁻⁶/K) | supercell, mesh and strain | 83.67 − 74.90 | 8.77 |
| Volume expansion, first order (10⁻⁶/K) | the two theories | 97.98 − 74.90 | 23.08 |
| Volume expansion, quasi-harmonic over volume (10⁻⁶/K) | the two theories | 74.90 − 97.98 | −23.08 |
| Volume expansion, quasi-harmonic over volume (10⁻⁶/K) | the fit's range | 87.62 − 97.98 | −10.36 |
| Grüneisen parameter, αBV/Cv | supercell, mesh and strain | 1.03 − 0.92 | 0.11 |
| Grüneisen parameter, αBV/Cv | the two theories | 23.08 × 0.0123, which is BV/Cv in 10⁶ K | 0.28 |
| Cp (J/(K mol of atoms)) | supercell, mesh and strain | 20.74 − 20.68 | 0.06 |
| Cp (J/(K mol of atoms)) | the expansion's bar | 2 × 24.69/84.88 × 0.53, which is Cp − Cv; 84.88 is the sum of the principal expansions without their signs | 0.31 |
| Vibrational entropy (J/(K mol of atoms)) | supercell, mesh and strain | 27.11 − 27.09 | 0.02 |
| Static bulk modulus (GPa) | supercell, mesh and strain | 29.80 − 29.73 | 0.07 |
| Bulk modulus, quasi-harmonic over volume (GPa) | the fit's range | 26.68 − 24.99 | 1.69 |

A value's bar is the root of the sum of the squares of its changes, and at least one in the last place that is printed.

### The polymorph's values

| At 300 K | Value | Error bar | The bar covers |
| --- | --- | --- | --- |
| Volume expansion, first order (10⁻⁶/K) | 74.9 | ±24.7 | supercell, mesh and strain; the two theories |
| Volume expansion, quasi-harmonic over volume (10⁻⁶/K) | 98.0 | ±25.3 | the two theories; the fit's range |
| Grüneisen parameter, αBV/Cv | 0.92 | ±0.30 | supercell, mesh and strain; the two theories |
| Cp (J/(K mol of atoms)) | 20.68 | ±0.32 | supercell, mesh and strain; the expansion's bar |
| Vibrational entropy (J/(K mol of atoms)) | 27.09 | ±0.02 | supercell, mesh and strain |
| Static bulk modulus (GPa) | 29.7 | ±0.1 | supercell, mesh and strain |
| Bulk modulus, quasi-harmonic over volume (GPa) | 25.0 | ±1.7 | the fit's range |
| Cp (J/(g K)) | 0.477 | ±0.007 | supercell, mesh and strain; the expansion's bar |
| Debye temperature of the hot limit, from the mean square frequency (K) | 737 | not calculated | nothing |

The linear expansion of F2 at 300 K, to first order and in 10⁻⁶/K, is:

| Run | Along a | Along b | Along c | Least principal value | Middle | Greatest |
| --- | --- | --- | --- | --- | --- | --- |
| Main | 48.6 | 13.8 | 13.4 | −5.0 | 30.9 | 49.0 |
| Repeated with other settings | 42.7 | 15.1 | 25.7 | 5.2 | 32.3 | 46.1 |

As a test, six supercells were drawn from the harmonic phonons' own distribution of displacements, with zero-point motion. This is the rms force that the harmonic constants miss in them, as a share of the whole, at the first of 100, 300 and 600 K where it passes 40%. The test's supercell is smaller than the phonons', and has harmonic constants of its own. A large share need not shift an element's mean frequency much.

| T (K) | All atoms of F2 | C | F | Na | Si | Mn | Se | Pt | Pb |
| --- | --- | --- | --- | --- | --- | --- | --- | --- | --- |
| 300 | 35% | 23% | 41% | 54% | 26% | 20% | 31% | 21% | 40% |
| 600 | 52% | 28% | 58% | 76% | 33% | 36% | 42% | 25% | 60% |

No bar covers anharmonicity beyond the quasi-harmonic level or the functional's error. With the force constants interpolated between the supercell's own wave vectors, F2 has imaginary modes down to 0.08i THz, which are left out of any sum that meets them. At q = (0, 1/8, 0) in the conventional cell's reciprocal axes, interpolation gives 0.08i THz, and a supercell that holds that wave vector gives 0.19 THz. So that mode is an artefact of the interpolation. The potential has no spins, so magnetic order, its heat capacity and its coupling to the lattice are left out. In F2 52% of the rms force at 600 K isn't harmonic, so its values at that temperature and above are rough. For Na in F2 54% of the rms force isn't harmonic at 300 K, so that element's motion is rough from there. No separate long-range electric term is added to the phonons, so the splitting of longitudinal from transverse optical modes is missing at Γ and rough near it. Values above room temperature assume that the phase survives.

The route over volume fits a parabola to the phonons' free energy and entropy. On the same volumes, other polynomials give:

| T (K) | Fit | Volume expansion (10⁻⁶/K) | Bulk modulus (GPa) |
| --- | --- | --- | --- |
| 400 | Parabola, as above | 105.4 | 23.5 |
| 400 | Cubic | 127.8 | 19.3 |
| 400 | Quartic | 127.8 | 19.4 |

So these quasi-harmonic values hang on the fit's order, which no bar covers. The higher orders also follow the noise more, so they don't replace the parabola's.

## Powder patterns and thermal motion of polymorph F2

DFT here is VASP in r²SCAN+rVV10.

The phonons here are calculated in the learned interatomic potential that was used for the structure search.

A powder pattern is how a laboratory would recognise the phase. The lines' places follow from the cell by Bragg's law, λ = 2d sin θ, and their strengths from the structure factor F = Σ f·exp(−2π² g·U·g)·exp(2πi g·r), summed over the atoms. Here g is the reciprocal vector of length 1/d, r an atom's place, U its tensor of mean square displacements, and f its scattering strength. For X-rays f starts at the atomic number and falls with sin θ/λ, and for neutrons it's a fixed length, which doesn't grow with the atomic number. Both come from standard tables for neutral, natural atoms. The wavelength is set to λ = 1.5406 Å (copper Kα₁) throughout.

Polymorph F2 is an ensemble of orderings, and the values are those of ordering F2-1 (P1, 50 atoms) alone. It stands for 96% of the weight at 300 K, which is its own and that of any other orderings that weren't calculated and are assigned to it. It is periodic, so disorder among the sites isn't included.

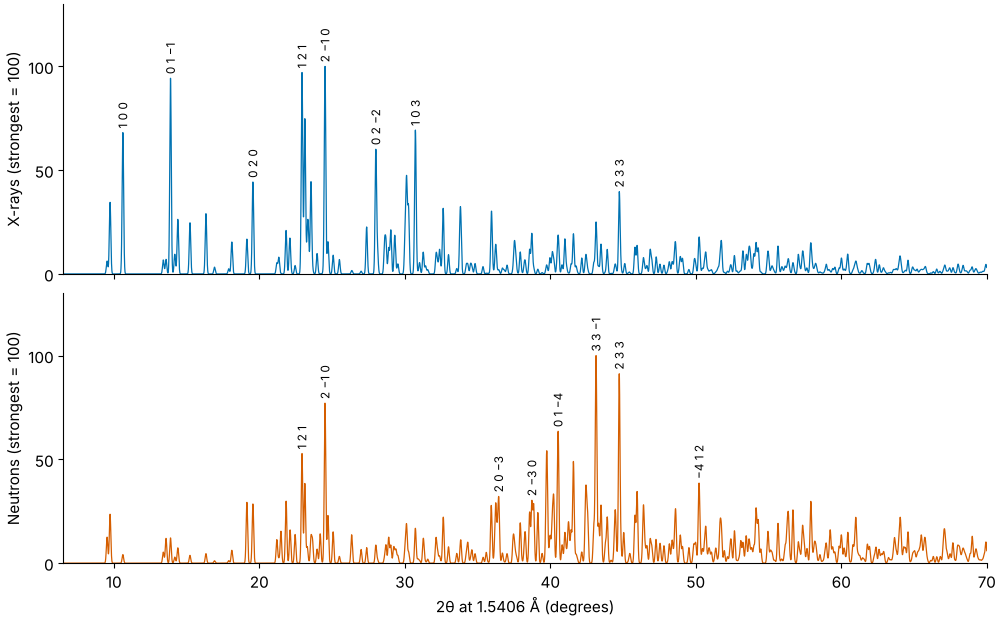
The calculated powder pattern of F2, for X-rays (top) and neutrons (bottom). Lines are given a full width of 0.12°, and some strong peaks are labelled, in the conventional cell of F2, by the reflection that adds the most at their top.

### Polymorph F2

DFT's static cell, in P1, has a = 8.242, b = 9.085 and c = 9.221 Å, with α = 88.4°, β = 88.9° and γ = 83.4°. The thermal strain comes from the learned potential's phonons in twelve strained cells. To first order it is the elastic compliance times Σ E·γ/V, where E is a mode's energy with its zero-point part, γ its Grüneisen tensor and V the volume. At 300 K that gives 1.61%, 0.54% and 0.53% along a, b and c. The cell then has a = 8.375, b = 9.134 and c = 9.270 Å, with α = 87.8°, β = 88.9° and γ = 83.4°, which is 2.7% larger in volume. The fractional coordinates are left as DFT's.

#### Thermal motion

An atom of mass m has U = Σ E·e·e*/(m·ω²), averaged over the mesh's wave vectors and summed over the branches, where E is a mode's energy with its zero-point part and e the atom's part of its eigenvector. These come from the learned potential's harmonic phonons, on a mesh of 8×6×6. A finite mesh misses a little of the longest waves' motion. At 300 K the distinct sites have the following, in Å², with B = 8π²U for the mean.

| Element and Wyckoff letter | x | y | z | Least U | Middle | Greatest | Mean U | B |
| --- | --- | --- | --- | --- | --- | --- | --- | --- |
| C a | 0.9049 | 0.4881 | 0.8075 | 0.0210 | 0.0243 | 0.0482 | 0.0312 | 2.46 |
| F a | 0.9054 | 0.4132 | 0.6862 | 0.0354 | 0.0433 | 0.0710 | 0.0499 | 3.94 |
| F a | 0.7800 | 0.5399 | 0.3663 | 0.0168 | 0.0199 | 0.0333 | 0.0233 | 1.84 |
| F a | 0.6481 | 0.3660 | 0.1746 | 0.0183 | 0.0310 | 0.0531 | 0.0341 | 2.70 |
| F a | 0.1276 | 0.1573 | 0.3061 | 0.0175 | 0.0293 | 0.0459 | 0.0309 | 2.44 |
| F a | 0.5993 | 0.9584 | 0.6113 | 0.0155 | 0.0460 | 0.0568 | 0.0394 | 3.11 |
| F a | 0.5784 | 0.5239 | 0.6307 | 0.0136 | 0.0204 | 0.0271 | 0.0203 | 1.61 |
| F a | 0.8293 | 0.9280 | 0.7667 | 0.0171 | 0.0464 | 0.0523 | 0.0386 | 3.05 |
| F a | 0.8069 | 0.1248 | 0.5821 | 0.0176 | 0.0353 | 0.0384 | 0.0304 | 2.40 |
| F a | 0.9191 | 0.6291 | 0.7757 | 0.0211 | 0.0573 | 0.0672 | 0.0485 | 3.83 |
| F a | 0.7693 | 0.4780 | 0.8827 | 0.0205 | 0.0420 | 0.0503 | 0.0376 | 2.97 |
| F a | 0.0887 | 0.4596 | 0.2377 | 0.0137 | 0.0262 | 0.0283 | 0.0227 | 1.80 |
| F a | 0.0506 | 0.6136 | 0.4824 | 0.0170 | 0.0312 | 0.0385 | 0.0289 | 2.28 |
| F a | 0.2481 | 0.9949 | 0.0958 | 0.0160 | 0.0308 | 0.0478 | 0.0315 | 2.49 |
| F a | 0.3246 | 0.9387 | 0.3732 | 0.0143 | 0.0245 | 0.0354 | 0.0247 | 1.95 |
| F a | 0.3182 | 0.7405 | 0.6229 | 0.0148 | 0.0208 | 0.0308 | 0.0221 | 1.75 |
| F a | 0.2662 | 0.4391 | 0.6774 | 0.0156 | 0.0220 | 0.0279 | 0.0218 | 1.72 |
| F a | 0.8467 | 0.9950 | 0.0771 | 0.0182 | 0.0265 | 0.0366 | 0.0271 | 2.14 |
| F a | 0.7760 | 0.1438 | 0.2894 | 0.0178 | 0.0333 | 0.0358 | 0.0290 | 2.29 |
| F a | 0.5594 | 0.0234 | 0.8623 | 0.0154 | 0.0273 | 0.0354 | 0.0260 | 2.06 |
| F a | 0.5383 | 0.2096 | 0.6736 | 0.0169 | 0.0218 | 0.0373 | 0.0253 | 2.00 |
| F a | 0.3339 | 0.2478 | 0.1129 | 0.0137 | 0.0273 | 0.0640 | 0.0350 | 2.76 |
| F a | 0.4137 | 0.2045 | 0.3728 | 0.0154 | 0.0267 | 0.0394 | 0.0272 | 2.15 |
| F a | 0.5279 | 0.7168 | 0.1869 | 0.0159 | 0.0249 | 0.0359 | 0.0256 | 2.02 |
| F a | 0.4142 | 0.5168 | 0.3880 | 0.0143 | 0.0215 | 0.0256 | 0.0205 | 1.62 |
| F a | 0.8810 | 0.6803 | 0.0925 | 0.0166 | 0.0255 | 0.0394 | 0.0272 | 2.15 |
| F a | 0.8367 | 0.8275 | 0.3528 | 0.0140 | 0.0240 | 0.0465 | 0.0282 | 2.22 |
| F a | 0.0311 | 0.4303 | 0.8878 | 0.0215 | 0.0279 | 0.0839 | 0.0444 | 3.51 |
| F a | 0.1690 | 0.1720 | 0.6015 | 0.0159 | 0.0200 | 0.0452 | 0.0270 | 2.13 |
| F a | 0.5236 | 0.7164 | 0.8523 | 0.0145 | 0.0345 | 0.0499 | 0.0330 | 2.60 |
| F a | 0.4668 | 0.4191 | 0.8948 | 0.0137 | 0.0182 | 0.0307 | 0.0209 | 1.65 |
| F a | 0.7695 | 0.1810 | 0.8334 | 0.0172 | 0.0242 | 0.0430 | 0.0281 | 2.22 |
| F a | 0.1446 | 0.7433 | 0.2213 | 0.0156 | 0.0240 | 0.0366 | 0.0254 | 2.00 |
| F a | 0.9170 | 0.2509 | 0.0802 | 0.0179 | 0.0287 | 0.0409 | 0.0292 | 2.30 |
| F a | 0.2207 | 0.6460 | 0.8989 | 0.0134 | 0.0227 | 0.0364 | 0.0241 | 1.91 |
| F a | 0.1623 | 0.9633 | 0.7983 | 0.0180 | 0.0198 | 0.0443 | 0.0274 | 2.16 |
| F a | 0.5346 | 0.0206 | 0.1833 | 0.0163 | 0.0243 | 0.0485 | 0.0297 | 2.35 |
| Na a | 0.0726 | 0.8490 | 0.9934 | 0.0193 | 0.0203 | 0.0408 | 0.0268 | 2.12 |
| Na a | 0.6213 | 0.3330 | 0.4603 | 0.0231 | 0.0253 | 0.0340 | 0.0275 | 2.17 |
| Na a | 0.1951 | 0.3718 | 0.4593 | 0.0153 | 0.0254 | 0.0337 | 0.0248 | 1.96 |
| Na a | 0.6537 | 0.8303 | 0.0151 | 0.0162 | 0.0198 | 0.0321 | 0.0227 | 1.79 |
| Si a | 0.6864 | 0.0691 | 0.7207 | 0.0128 | 0.0200 | 0.0225 | 0.0185 | 1.46 |
| Mn a | 0.3266 | 0.0933 | 0.2411 | 0.0119 | 0.0136 | 0.0203 | 0.0153 | 1.21 |
| Se a | 0.7371 | 0.1791 | 0.1089 | 0.0156 | 0.0171 | 0.0174 | 0.0167 | 1.32 |
| Pt a | 0.9605 | 0.6438 | 0.2909 | 0.0123 | 0.0138 | 0.0179 | 0.0147 | 1.16 |
| Pt a | 0.3952 | 0.5816 | 0.7615 | 0.0105 | 0.0133 | 0.0161 | 0.0133 | 1.05 |
| Pb a | 0.0748 | 0.9491 | 0.5645 | 0.0162 | 0.0194 | 0.0308 | 0.0221 | 1.75 |
| Pb a | 0.5554 | 0.7408 | 0.4349 | 0.0136 | 0.0163 | 0.0219 | 0.0173 | 1.36 |
| Pb a | 0.2857 | 0.1814 | 0.8279 | 0.0155 | 0.0195 | 0.0205 | 0.0185 | 1.46 |
| Pb a | 0.3706 | 0.5303 | 0.1430 | 0.0125 | 0.0173 | 0.0227 | 0.0175 | 1.38 |

| T (K) | Mean U of C | Mean U of F | Mean U of Na | Mean U of Si | Mean U of Mn | Mean U of Se | Mean U of Pt | Mean U of Pb |
| --- | --- | --- | --- | --- | --- | --- | --- | --- |
| 0 | 0.0042 | 0.0051 | 0.0052 | 0.0025 | 0.0019 | 0.0020 | 0.0012 | 0.0016 |
| 100 | 0.0115 | 0.0113 | 0.0099 | 0.0069 | 0.0055 | 0.0059 | 0.0048 | 0.0065 |
| 200 | 0.0212 | 0.0202 | 0.0174 | 0.0126 | 0.0104 | 0.0113 | 0.0094 | 0.0126 |
| 300 | 0.0312 | 0.0296 | 0.0254 | 0.0185 | 0.0153 | 0.0167 | 0.0140 | 0.0189 |
| 400 | 0.0411 | 0.0391 | 0.0336 | 0.0244 | 0.0202 | 0.0222 | 0.0186 | 0.0251 |
| 600 | 0.0612 | 0.0582 | 0.0500 | 0.0363 | 0.0302 | 0.0332 | 0.0278 | 0.0376 |
| 900 | 0.0914 | 0.0870 | 0.0748 | 0.0543 | 0.0452 | 0.0497 | 0.0417 | 0.0564 |

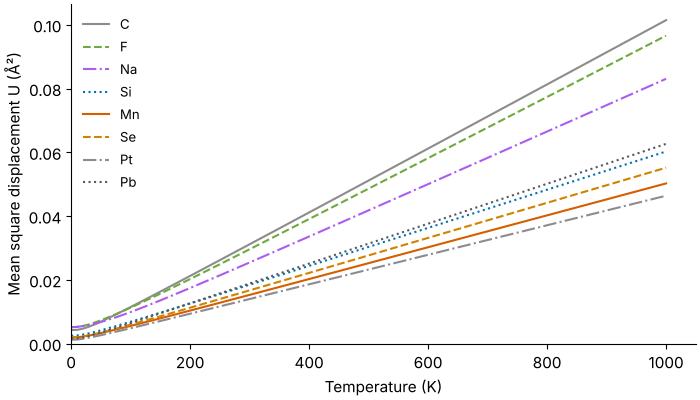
The harmonic mean square displacement along one direction in F2, averaged over directions and over each element's atoms. What remains at 0 K is zero-point motion.

#### The strongest X-ray line, worked through

For 2 −1 0, d = 3.6279 Å, so 2θ = 24.52° and sin θ/λ = 0.1378 per Å. Each element's sum is over its atoms in the calculated cell of 50, and holds their phases and thermal factors.

| Element | f (electrons) | Sum, real part | Imaginary part |
| --- | --- | --- | --- |
| C | 4.51 | −0.420 | 0.868 |
| F | 7.76 | −3.383 | 0.978 |
| Na | 9.19 | 0.537 | 0.655 |
| Si | 11.08 | −0.322 | 0.916 |
| Mn | 21.20 | −0.903 | −0.357 |
| Se | 29.74 | −0.273 | 0.936 |
| Pt | 71.32 | 0.084 | 1.910 |
| Pb | 74.65 | −0.881 | 3.197 |

Adding f times each sum gives |F| = 437.9 electrons. The line's strength is |F|² times the number of equivalent reflections, 2, times the Lorentz and polarisation factor (1 + cos²2θ)/(sin²θ·cos θ) = 41.5. Neutrons have the same form without the factor 1 + cos²2θ.

#### Lines

From 2θ = 3.1° to 70°, 494 distinct reflections reach 1% of the strongest for X-rays or for neutrons. These are the 150 strongest. Reflections that overlap are listed apart.

| h k l | d (Å) | 2θ (°) | Equivalents | X-ray F (electrons) | X-ray strength (strongest = 100) | Neutron F (fm) | Neutron strength (strongest = 100) |
| --- | --- | --- | --- | --- | --- | --- | --- |
| 0 0 1 | 9.2628 | 9.54 | 2 | 41.5 | 6.2 | 12.7 | 14.3 |
| 0 1 0 | 9.0684 | 9.75 | 2 | 100.0 | 34.5 | 17.8 | 26.8 |
| 1 0 0 | 8.3192 | 10.63 | 2 | 153.3 | 68.1 | 8.1 | 4.7 |
| 1 1 0 | 6.5098 | 13.59 | 2 | 63.2 | 7.0 | 17.6 | 13.6 |
| 0 1 −1 | 6.3660 | 13.90 | 2 | 236.8 | 94.2 | 18.2 | 13.9 |
| 1 0 1 | 6.2346 | 14.19 | 2 | 76.7 | 9.5 | 9.1 | 3.3 |
| 1 0 −1 | 6.1451 | 14.40 | 2 | 129.7 | 26.3 | 14.7 | 8.4 |
| 1 −1 0 | 5.8104 | 15.24 | 2 | 133.1 | 24.7 | 11.0 | 4.3 |
| 1 1 1 | 5.4221 | 16.33 | 2 | 154.9 | 29.0 | 13.1 | 5.2 |
| 1 −1 1 | 4.8936 | 18.11 | 2 | 125.4 | 15.4 | 16.8 | 7.1 |
| 0 0 2 | 4.6314 | 19.15 | 2 | 138.7 | 16.8 | 38.6 | 33.4 |
| 0 2 0 | 4.5342 | 19.56 | 2 | 230.4 | 44.3 | 38.9 | 32.5 |
| 0 1 2 | 4.1864 | 21.21 | 2 | 81.8 | 4.7 | 21.6 | 8.6 |
| 2 0 0 | 4.1596 | 21.34 | 2 | 106.7 | 7.9 | 11.3 | 2.3 |
| 0 2 1 | 4.1319 | 21.49 | 2 | 17.5 | 0.2 | 31.3 | 17.5 |
| 0 1 −2 | 4.0655 | 21.84 | 2 | 169.9 | 19.2 | 44.3 | 33.9 |
| 1 0 −2 | 4.0218 | 22.08 | 2 | 113.4 | 8.3 | 6.3 | 0.7 |
| 0 2 −1 | 4.0156 | 22.12 | 2 | 124.2 | 10.0 | 32.4 | 17.7 |
| 2 1 0 | 3.9549 | 22.46 | 2 | 80.4 | 4.0 | 31.0 | 15.7 |
| 1 2 1 | 3.8742 | 22.94 | 2 | 402.2 | 97.0 | 61.8 | 60.2 |
| 1 1 2 | 3.8421 | 23.13 | 2 | 355.9 | 74.6 | 53.1 | 43.7 |
| 2 0 1 | 3.8153 | 23.30 | 2 | 152.6 | 13.5 | 23.7 | 8.6 |
| 1 −2 0 | 3.8038 | 23.37 | 2 | 184.3 | 19.6 | 6.9 | 0.7 |
| 2 0 −1 | 3.7741 | 23.55 | 2 | 278.9 | 44.1 | 30.3 | 13.8 |
| 1 2 −1 | 3.7577 | 23.66 | 2 | 61.7 | 2.1 | 28.1 | 11.7 |
| 1 1 −2 | 3.7090 | 23.97 | 2 | 134.0 | 9.8 | 23.1 | 7.7 |
| 2 1 1 | 3.6767 | 24.19 | 2 | 10.0 | 0.1 | 33.6 | 16.1 |
| 2 −1 0 | 3.6279 | 24.52 | 2 | 437.9 | 100.0 | 79.6 | 87.9 |
| 2 1 −1 | 3.5990 | 24.72 | 2 | 144.8 | 10.8 | 25.1 | 8.6 |
| 1 −1 2 | 3.5989 | 24.72 | 2 | 96.3 | 4.8 | 35.9 | 17.6 |
| −1 2 1 | 3.5483 | 25.08 | 2 | 134.8 | 9.0 | 36.0 | 17.2 |
| −2 1 1 | 3.3801 | 26.35 | 2 | 46.9 | 1.0 | 35.1 | 14.9 |
| 2 2 0 | 3.2549 | 27.38 | 2 | 234.0 | 22.6 | 27.5 | 8.5 |
| 0 2 −2 | 3.1830 | 28.01 | 2 | 387.6 | 59.1 | 30.2 | 9.8 |
| 1 2 2 | 3.1704 | 28.12 | 2 | 166.3 | 10.8 | 13.1 | 1.8 |
| 2 0 2 | 3.1173 | 28.61 | 2 | 195.8 | 14.4 | 16.3 | 2.8 |
| 2 2 1 | 3.1073 | 28.71 | 2 | 196.4 | 14.4 | 30.6 | 9.6 |
| 0 0 3 | 3.0876 | 28.89 | 2 | 183.0 | 12.3 | 37.3 | 14.1 |
| 2 0 −2 | 3.0726 | 29.04 | 2 | 240.3 | 21.0 | 31.1 | 9.7 |
| 2 1 2 | 3.0525 | 29.23 | 2 | 26.5 | 0.3 | 27.9 | 7.7 |
| 1 2 −2 | 3.0446 | 29.31 | 2 | 226.0 | 18.3 | 19.2 | 3.6 |
| −1 2 2 | 2.9742 | 30.02 | 2 | 227.1 | 17.5 | 28.6 | 7.7 |
| 2 1 −2 | 2.9646 | 30.12 | 2 | 355.4 | 42.6 | 46.6 | 20.3 |
| 0 1 3 | 2.9556 | 30.21 | 2 | 175.2 | 10.3 | 7.5 | 0.5 |
| 1 3 0 | 2.9507 | 30.27 | 2 | 274.1 | 25.1 | 24.5 | 5.6 |
| 1 0 3 | 2.9085 | 30.72 | 2 | 373.0 | 45.0 | 36.2 | 11.9 |
| 2 −2 0 | 2.9052 | 30.75 | 2 | 176.2 | 10.0 | 17.6 | 2.8 |
| 0 3 1 | 2.9048 | 30.76 | 2 | 209.7 | 14.2 | 11.6 | 1.2 |
| −2 1 2 | 2.8585 | 31.27 | 2 | 183.2 | 10.4 | 36.4 | 11.6 |
| −2 2 1 | 2.7824 | 32.14 | 2 | 150.7 | 6.7 | 39.5 | 12.9 |
| 2 −2 1 | 2.7618 | 32.39 | 2 | 201.3 | 11.7 | 21.6 | 3.8 |
| −1 1 3 | 2.7414 | 32.64 | 2 | 319.8 | 29.0 | 18.0 | 2.6 |
| 3 1 0 | 2.7403 | 32.65 | 2 | 91.5 | 2.4 | 49.0 | 19.4 |
| 1 −1 3 | 2.7120 | 33.00 | 2 | 166.4 | 7.7 | 29.6 | 6.9 |
| −1 3 1 | 2.6502 | 33.79 | 2 | 257.6 | 17.5 | 16.0 | 1.9 |
| 3 1 1 | 2.6460 | 33.85 | 2 | 274.0 | 19.7 | 25.5 | 4.9 |
| 3 1 −1 | 2.6099 | 34.33 | 2 | 101.1 | 2.6 | 37.9 | 10.5 |
| 2 0 3 | 2.4967 | 35.94 | 2 | 176.0 | 7.1 | 67.1 | 30.4 |
| 3 2 0 | 2.4952 | 35.96 | 2 | 316.1 | 22.9 | 12.4 | 1.0 |
| 3 −1 1 | 2.4798 | 36.19 | 2 | 114.6 | 3.0 | 37.6 | 9.4 |
| −3 1 1 | 2.4757 | 36.26 | 2 | 220.4 | 11.0 | 60.7 | 24.4 |
| 2 3 −1 | 2.4681 | 36.37 | 2 | 49.6 | 0.6 | 48.2 | 15.3 |
| 2 0 −3 | 2.4622 | 36.46 | 2 | 91.2 | 1.9 | 70.7 | 32.9 |
| 2 1 −3 | 2.3996 | 37.45 | 2 | 94.1 | 1.9 | 44.9 | 12.6 |
| 3 0 2 | 2.3946 | 37.53 | 2 | 251.1 | 13.2 | 37.5 | 8.7 |
| 1 −2 3 | 2.3700 | 37.93 | 2 | 226.8 | 10.5 | 59.9 | 21.9 |
| 2 −1 3 | 2.3493 | 38.28 | 2 | 152.5 | 4.6 | 49.0 | 14.4 |
| 1 −3 2 | 2.3316 | 38.58 | 2 | 220.8 | 9.6 | 60.3 | 21.6 |
| 2 −3 0 | 2.3230 | 38.73 | 2 | 314.6 | 19.3 | 74.5 | 32.7 |
| 0 0 4 | 2.3157 | 38.86 | 2 | 119.9 | 2.8 | 72.8 | 31.0 |
| 2 3 2 | 2.2995 | 39.14 | 2 | 109.5 | 2.3 | 69.3 | 27.8 |
| 0 4 0 | 2.2671 | 39.73 | 2 | 129.5 | 3.1 | 80.7 | 36.6 |
| −2 3 1 | 2.2638 | 39.79 | 2 | 79.2 | 1.2 | 77.0 | 33.3 |
| −3 1 2 | 2.2451 | 40.13 | 2 | 224.7 | 9.1 | 58.2 | 18.7 |
| 1 0 4 | 2.2393 | 40.24 | 2 | 186.3 | 6.2 | 76.3 | 32.0 |
| 0 1 −4 | 2.2245 | 40.52 | 2 | 205.7 | 7.5 | 80.4 | 35.1 |
| 1 0 −4 | 2.2226 | 40.56 | 2 | 233.8 | 9.6 | 71.1 | 27.4 |
| 2 3 −2 | 2.2224 | 40.56 | 2 | 50.9 | 0.5 | 47.4 | 12.2 |
| 2 2 −3 | 2.1995 | 41.00 | 2 | 294.4 | 14.9 | 55.1 | 16.1 |
| 3 −2 1 | 2.1874 | 41.24 | 2 | 39.7 | 0.3 | 59.1 | 18.4 |
| 0 4 −1 | 2.1840 | 41.31 | 2 | 31.4 | 0.2 | 40.6 | 8.6 |
| 1 3 3 | 2.1776 | 41.43 | 2 | 168.4 | 4.8 | 57.8 | 17.4 |
| 3 3 0 | 2.1699 | 41.59 | 2 | 230.8 | 8.9 | 95.5 | 47.3 |
| 1 4 −1 | 2.1696 | 41.59 | 2 | 241.4 | 9.7 | 32.3 | 5.4 |
| 1 −1 4 | 2.1416 | 42.16 | 2 | 218.2 | 7.7 | 34.8 | 6.1 |
| −2 2 3 | 2.1297 | 42.41 | 2 | 154.2 | 3.8 | 57.8 | 16.7 |
| 1 −4 0 | 2.1269 | 42.47 | 2 | 208.3 | 6.9 | 77.2 | 29.7 |
| 0 3 −3 | 2.1220 | 42.57 | 2 | 112.1 | 2.0 | 69.4 | 23.9 |
| 2 −2 3 | 2.1022 | 42.99 | 2 | 185.2 | 5.3 | 63.5 | 19.7 |
| 3 3 −1 | 2.0954 | 43.14 | 2 | 367.7 | 20.7 | 143.4 | 100.0 |
| 0 2 4 | 2.0932 | 43.19 | 2 | 106.8 | 1.7 | 44.0 | 9.4 |
| −2 3 2 | 2.0930 | 43.19 | 2 | 85.9 | 1.1 | 46.0 | 10.3 |
| −1 4 1 | 2.0867 | 43.33 | 2 | 151.8 | 3.5 | 65.9 | 21.0 |
| 4 0 0 | 2.0798 | 43.48 | 2 | 140.8 | 3.0 | 40.5 | 7.9 |
| 4 1 0 | 2.0793 | 43.49 | 2 | 221.5 | 7.4 | 54.4 | 14.2 |
| 0 4 2 | 2.0659 | 43.78 | 2 | 73.5 | 0.8 | 45.8 | 9.9 |
| 2 −3 2 | 2.0603 | 43.91 | 2 | 274.2 | 11.1 | 59.9 | 16.9 |
| 4 1 1 | 2.0388 | 44.40 | 2 | 91.2 | 1.2 | 41.2 | 7.9 |
| 2 0 4 | 2.0359 | 44.46 | 2 | 136.3 | 2.7 | 59.8 | 16.5 |
| 2 3 3 | 2.0242 | 44.73 | 2 | 416.2 | 24.5 | 121.6 | 67.4 |
| 2 4 −1 | 2.0240 | 44.74 | 2 | 195.8 | 5.4 | 58.5 | 15.6 |
| 2 0 −4 | 2.0109 | 45.05 | 2 | 62.6 | 0.5 | 61.0 | 16.7 |
| 3 −1 3 | 1.9791 | 45.81 | 2 | 277.3 | 10.3 | 68.4 | 20.5 |
| −3 1 3 | 1.9728 | 45.97 | 2 | 200.5 | 5.3 | 63.0 | 17.3 |
| 3 2 3 | 1.9728 | 45.97 | 2 | 235.2 | 7.4 | 64.8 | 18.3 |
| −1 4 2 | 1.9553 | 46.40 | 2 | 222.0 | 6.4 | 77.8 | 25.9 |
| −4 1 1 | 1.9328 | 46.97 | 2 | 222.8 | 6.3 | 45.4 | 8.6 |
| 2 2 4 | 1.9211 | 47.28 | 2 | 254.8 | 8.1 | 43.5 | 7.8 |
| −3 3 1 | 1.9007 | 47.82 | 2 | 172.6 | 3.6 | 45.6 | 8.5 |
| 4 0 −2 | 1.8871 | 48.18 | 2 | 218.3 | 5.7 | 51.2 | 10.5 |
| 4 1 −2 | 1.8809 | 48.35 | 2 | 172.0 | 3.5 | 44.5 | 7.9 |
| −2 3 3 | 1.8741 | 48.54 | 2 | 254.7 | 7.6 | 49.5 | 9.7 |
| 0 3 4 | 1.8712 | 48.62 | 2 | 290.8 | 9.9 | 77.9 | 24.0 |
| 0 4 3 | 1.8597 | 48.94 | 2 | 227.4 | 6.0 | 59.2 | 13.7 |
| −4 1 2 | 1.8158 | 50.20 | 2 | 234.8 | 6.0 | 65.5 | 16.1 |
| 1 5 0 | 1.8155 | 50.21 | 2 | 201.1 | 4.4 | 57.4 | 12.4 |
| 0 5 0 | 1.8137 | 50.27 | 2 | 193.0 | 4.0 | 51.4 | 9.9 |
| 2 −2 4 | 1.7995 | 50.69 | 2 | 233.8 | 5.8 | 66.1 | 16.1 |
| 0 5 −1 | 1.7679 | 51.66 | 2 | 217.4 | 4.8 | 60.5 | 13.1 |
| 1 1 −5 | 1.7646 | 51.77 | 2 | 347.4 | 12.2 | 60.4 | 13.0 |
| 0 2 5 | 1.7371 | 52.65 | 2 | 244.6 | 5.8 | 49.4 | 8.5 |
| 3 −1 4 | 1.7235 | 53.09 | 2 | 105.4 | 1.1 | 59.2 | 12.0 |
| 2 5 1 | 1.7193 | 53.23 | 2 | 319.9 | 9.7 | 51.9 | 9.2 |
| −1 5 1 | 1.7119 | 53.48 | 2 | 278.7 | 7.3 | 53.7 | 9.7 |
| 4 1 −3 | 1.7067 | 53.66 | 2 | 274.2 | 7.0 | 52.0 | 9.1 |
| 3 4 −2 | 1.7044 | 53.74 | 2 | 304.4 | 8.6 | 37.5 | 4.7 |
| 2 1 5 | 1.6970 | 53.99 | 2 | 318.5 | 9.3 | 52.2 | 9.1 |
| 2 3 −4 | 1.6928 | 54.14 | 2 | 318.7 | 9.3 | 86.1 | 24.6 |
| −4 2 2 | 1.6900 | 54.23 | 2 | 207.8 | 3.9 | 52.3 | 9.0 |
| 4 2 3 | 1.6881 | 54.30 | 2 | 329.6 | 9.9 | 74.7 | 18.4 |
| 2 0 −5 | 1.6832 | 54.47 | 2 | 99.9 | 0.9 | 48.3 | 7.7 |
| 1 2 −5 | 1.6691 | 54.97 | 2 | 172.8 | 2.6 | 53.8 | 9.3 |
| 3 −4 1 | 1.6336 | 56.27 | 2 | 74.4 | 0.5 | 58.4 | 10.6 |
| 3 −3 3 | 1.6312 | 56.36 | 2 | 272.0 | 6.2 | 86.6 | 23.3 |
| 5 2 0 | 1.6228 | 56.68 | 2 | 219.7 | 4.0 | 85.4 | 22.4 |
| 4 4 1 | 1.6132 | 57.04 | 2 | 332.1 | 9.0 | 56.1 | 9.6 |
| 0 3 5 | 1.6056 | 57.34 | 2 | 234.5 | 4.4 | 61.9 | 11.6 |
| 0 4 −4 | 1.5915 | 57.90 | 2 | 309.5 | 7.5 | 85.9 | 22.0 |
| 5 0 −2 | 1.5587 | 59.23 | 2 | 89.8 | 0.6 | 59.0 | 10.0 |
| 3 0 −5 | 1.5302 | 60.45 | 2 | 264.2 | 5.0 | 67.1 | 12.6 |
| 1 6 0 | 1.5177 | 61.00 | 2 | 192.5 | 2.6 | 89.5 | 22.0 |
| 0 4 5 | 1.4606 | 63.66 | 2 | 147.0 | 1.4 | 66.7 | 11.5 |
| 3 −4 3 | 1.4547 | 63.95 | 2 | 137.9 | 1.2 | 54.8 | 7.7 |
| 4 −4 0 | 1.4526 | 64.05 | 2 | 279.0 | 4.9 | 73.1 | 13.7 |
| 5 3 −2 | 1.4418 | 64.59 | 2 | 298.4 | 5.5 | 77.6 | 15.2 |
| 2 1 −6 | 1.4239 | 65.50 | 2 | 122.2 | 0.9 | 61.4 | 9.3 |
| 6 1 0 | 1.3945 | 67.06 | 2 | 88.5 | 0.4 | 56.8 | 7.8 |
| 4 0 5 | 1.3934 | 67.12 | 2 | 257.4 | 3.8 | 67.4 | 10.9 |
| 2 4 −5 | 1.3600 | 69.00 | 2 | 201.2 | 2.2 | 58.8 | 8.0 |
| 3 5 4 | 1.3440 | 69.94 | 2 | 256.9 | 3.4 | 68.0 | 10.5 |

### Limits

As a test, six supercells were drawn from the harmonic phonons' own distribution of displacements, with zero-point motion. This is the rms force that the harmonic constants miss in them, as a share of the whole, at the first of 100, 300 and 600 K where it passes 40%. The test's supercell is smaller than the phonons', and has harmonic constants of its own. A large share need not shift an element's mean frequency much.

| T (K) | All atoms of F2 | C | F | Na | Si | Mn | Se | Pt | Pb |
| --- | --- | --- | --- | --- | --- | --- | --- | --- | --- |
| 300 | 35% | 23% | 41% | 54% | 26% | 20% | 31% | 21% | 40% |
| 600 | 52% | 28% | 58% | 76% | 33% | 36% | 42% | 25% | 60% |

Texture, absorption, anomalous scattering and diffuse scattering are left out. Each ordering is periodic, so lines that come only from its order would be weaker, broader or absent in a disordered sample. The neutron pattern is the nuclei's alone, with no magnetic lines. With the force constants interpolated between the supercell's own wave vectors, F2 has imaginary modes down to 0.08i THz, which are left out of any sum that meets them. At q = (0, 1/8, 0) in the conventional cell's reciprocal axes, interpolation gives 0.08i THz, and a supercell that holds that wave vector gives 0.19 THz. So that mode is an artefact of the interpolation. In F2 52% of the rms force at 600 K isn't harmonic, so its values at that temperature and above are rough. For Na in F2 54% of the rms force isn't harmonic at 300 K, so that element's motion is rough from there. No separate long-range electric term is added to the phonons, so the splitting of longitudinal from transverse optical modes is missing at Γ and rough near it. Fluorescence from Mn would raise the background at this wavelength (copper Kα₁).

## Local structure and the atoms' vibrations of polymorph F2

The phonons here are calculated in the learned interatomic potential that was used for the structure search.

Total scattering and X-ray absorption fine structure see distances between atoms, blurred by vibration. Neighbours tend to move together, so the blur is less than their separate motions would give. For two atoms joined by the unit vector d, the mean square relative displacement is σ² = d·U₁·d + d·U₂·d − 2⟨(d·u₁)(d·u₂)⟩, where U is an atom's own mean square displacement and the last term is summed over all the phonons with their phases.

Polymorph F2 is an ensemble of orderings, and the values are those of ordering F2-1 (P1, 50 atoms) alone. It stands for 96% of the weight at 300 K, which is its own and that of any other orderings that weren't calculated and are assigned to it. It is periodic, so disorder among the sites isn't included.

### Polymorph F2

The phonons are the learned potential's, from a supercell of 3100 atoms and a mesh of 8×6×6 wave vectors. Distances are those of its static structure, with no thermal expansion.

#### Near contacts

Each row is a set of contacts that symmetry makes equal, in the first shell of its two elements. Two elements are listed if their shortest distance is within 1.25 times the larger of their nearest-neighbour distances. A shell ends at the widest gap in their distances that begins within 1.35 times the shortest. σ² is in Å². The last column is the share of the two atoms' separate motion at 300 K that their moving together removes.

| Pair | Length (Å) | In the primitive cell | σ² at 20 K | σ² at 100 K | σ² at 200 K | σ² at 300 K | σ² at 450 K | σ² at 600 K | Correlation |
| --- | --- | --- | --- | --- | --- | --- | --- | --- | --- |
| C–F | 1.306 | 1 | 0.0018 | 0.0019 | 0.0019 | 0.0019 | 0.0020 | 0.0021 | 96% |
| C–F | 1.313 | 1 | 0.0019 | 0.0019 | 0.0019 | 0.0019 | 0.0020 | 0.0022 | 96% |
| C–F | 1.315 | 1 | 0.0019 | 0.0019 | 0.0019 | 0.0019 | 0.0020 | 0.0022 | 98% |
| C–F | 1.327 | 1 | 0.0020 | 0.0020 | 0.0020 | 0.0020 | 0.0022 | 0.0023 | 97% |
| Na–F | 2.184 | 1 | 0.0054 | 0.0058 | 0.0074 | 0.0097 | 0.0135 | 0.0175 | 74% |
| Na–F | 2.218 | 1 | 0.0055 | 0.0063 | 0.0089 | 0.0120 | 0.0171 | 0.0223 | 65% |
| Na–F | 2.237 | 1 | 0.0060 | 0.0067 | 0.0090 | 0.0120 | 0.0170 | 0.0222 | 73% |
| Na–F | 2.241 | 1 | 0.0058 | 0.0068 | 0.0096 | 0.0130 | 0.0185 | 0.0242 | 67% |
| Na–F | 2.248 | 1 | 0.0058 | 0.0066 | 0.0090 | 0.0121 | 0.0172 | 0.0224 | 66% |
| Na–F | 2.292 | 1 | 0.0072 | 0.0095 | 0.0150 | 0.0211 | 0.0306 | 0.0403 | 58% |
| Na–F | 2.302 | 1 | 0.0063 | 0.0077 | 0.0112 | 0.0154 | 0.0220 | 0.0289 | 55% |
| Na–F | 2.305 | 1 | 0.0065 | 0.0080 | 0.0119 | 0.0164 | 0.0237 | 0.0311 | 54% |
| Na–F | 2.309 | 1 | 0.0070 | 0.0085 | 0.0125 | 0.0174 | 0.0250 | 0.0329 | 59% |
| Na–F | 2.323 | 1 | 0.0068 | 0.0084 | 0.0126 | 0.0175 | 0.0253 | 0.0332 | 55% |
| Na–F | 2.348 | 1 | 0.0078 | 0.0096 | 0.0147 | 0.0206 | 0.0299 | 0.0394 | 56% |
| Na–F | 2.349 | 1 | 0.0076 | 0.0098 | 0.0149 | 0.0209 | 0.0303 | 0.0399 | 50% |
| Na–F | 2.352 | 1 | 0.0086 | 0.0104 | 0.0158 | 0.0222 | 0.0323 | 0.0425 | 52% |
| Na–F | 2.353 | 1 | 0.0079 | 0.0108 | 0.0173 | 0.0245 | 0.0358 | 0.0472 | 48% |
| Na–F | 2.372 | 1 | 0.0082 | 0.0103 | 0.0159 | 0.0223 | 0.0324 | 0.0427 | 60% |
| Na–F | 2.377 | 1 | 0.0081 | 0.0107 | 0.0169 | 0.0239 | 0.0348 | 0.0459 | 47% |
| Na–F | 2.377 | 1 | 0.0084 | 0.0116 | 0.0184 | 0.0261 | 0.0381 | 0.0503 | 59% |
| Na–F | 2.382 | 1 | 0.0088 | 0.0119 | 0.0190 | 0.0270 | 0.0395 | 0.0522 | 53% |
| Na–F | 2.440 | 1 | 0.0091 | 0.0136 | 0.0226 | 0.0325 | 0.0477 | 0.0631 | 33% |
| Na–F | 2.452 | 1 | 0.0105 | 0.0153 | 0.0256 | 0.0368 | 0.0541 | 0.0716 | 27% |
| Na–F | 2.459 | 1 | 0.0092 | 0.0135 | 0.0221 | 0.0317 | 0.0465 | 0.0615 | 38% |
| Na–F | 2.547 | 1 | 0.0115 | 0.0197 | 0.0343 | 0.0499 | 0.0738 | 0.0979 | 14% |
| Na–F | 2.557 | 1 | 0.0114 | 0.0199 | 0.0349 | 0.0509 | 0.0753 | 0.0999 | 14% |
| Na–F | 2.573 | 1 | 0.0123 | 0.0226 | 0.0402 | 0.0587 | 0.0870 | 0.1155 | 7% |
| Na–F | 2.602 | 1 | 0.0095 | 0.0166 | 0.0290 | 0.0422 | 0.0622 | 0.0825 | 11% |
| Na–F | 2.645 | 1 | 0.0103 | 0.0162 | 0.0278 | 0.0402 | 0.0592 | 0.0785 | 30% |
| Na–F | 2.669 | 1 | 0.0140 | 0.0255 | 0.0458 | 0.0672 | 0.0998 | 0.1325 | 7% |
| Si–F | 1.660 | 1 | 0.0021 | 0.0021 | 0.0022 | 0.0023 | 0.0027 | 0.0033 | 93% |
| Si–F | 1.664 | 1 | 0.0021 | 0.0021 | 0.0022 | 0.0024 | 0.0028 | 0.0033 | 93% |
| Si–F | 1.678 | 1 | 0.0022 | 0.0023 | 0.0024 | 0.0026 | 0.0031 | 0.0038 | 93% |
| Si–F | 1.696 | 1 | 0.0023 | 0.0024 | 0.0025 | 0.0028 | 0.0033 | 0.0040 | 93% |
| Si–F | 1.714 | 1 | 0.0025 | 0.0025 | 0.0027 | 0.0030 | 0.0037 | 0.0045 | 92% |
| Si–F | 1.719 | 1 | 0.0025 | 0.0026 | 0.0028 | 0.0031 | 0.0039 | 0.0047 | 92% |
| Mn–F | 1.773 | 1 | 0.0019 | 0.0019 | 0.0020 | 0.0023 | 0.0027 | 0.0033 | 94% |
| Mn–F | 1.795 | 1 | 0.0020 | 0.0020 | 0.0022 | 0.0024 | 0.0029 | 0.0036 | 92% |
| Mn–F | 1.811 | 1 | 0.0021 | 0.0021 | 0.0023 | 0.0025 | 0.0031 | 0.0038 | 90% |
| Mn–F | 1.811 | 1 | 0.0021 | 0.0021 | 0.0022 | 0.0024 | 0.0030 | 0.0036 | 92% |
| Mn–F | 1.836 | 1 | 0.0023 | 0.0023 | 0.0025 | 0.0028 | 0.0036 | 0.0044 | 89% |
| Mn–F | 1.837 | 1 | 0.0022 | 0.0023 | 0.0024 | 0.0028 | 0.0035 | 0.0043 | 92% |
| Se–F | 1.674 | 1 | 0.0015 | 0.0015 | 0.0015 | 0.0016 | 0.0018 | 0.0021 | 95% |
| Se–F | 1.687 | 1 | 0.0015 | 0.0015 | 0.0016 | 0.0017 | 0.0019 | 0.0023 | 95% |
| Se–F | 1.811 | 1 | 0.0021 | 0.0022 | 0.0024 | 0.0028 | 0.0035 | 0.0044 | 92% |
| Se–F | 1.860 | 1 | 0.0025 | 0.0026 | 0.0031 | 0.0037 | 0.0049 | 0.0062 | 89% |
| Pt–F | 1.908 | 1 | 0.0015 | 0.0016 | 0.0016 | 0.0018 | 0.0021 | 0.0025 | 94% |
| Pt–F | 1.914 | 1 | 0.0016 | 0.0016 | 0.0016 | 0.0018 | 0.0022 | 0.0026 | 94% |
| Pt–F | 1.926 | 1 | 0.0017 | 0.0017 | 0.0018 | 0.0019 | 0.0024 | 0.0029 | 93% |
| Pt–F | 1.930 | 1 | 0.0017 | 0.0017 | 0.0017 | 0.0019 | 0.0024 | 0.0029 | 93% |
| Pt–F | 1.930 | 1 | 0.0017 | 0.0017 | 0.0018 | 0.0019 | 0.0024 | 0.0029 | 94% |
| Pt–F | 1.931 | 1 | 0.0017 | 0.0017 | 0.0018 | 0.0019 | 0.0024 | 0.0029 | 93% |
| Pt–F | 1.931 | 1 | 0.0017 | 0.0017 | 0.0017 | 0.0019 | 0.0023 | 0.0028 | 93% |
| Pt–F | 1.934 | 1 | 0.0017 | 0.0017 | 0.0018 | 0.0020 | 0.0024 | 0.0029 | 93% |
| Pt–F | 1.938 | 1 | 0.0017 | 0.0017 | 0.0018 | 0.0020 | 0.0024 | 0.0030 | 93% |
| Pt–F | 1.942 | 1 | 0.0017 | 0.0018 | 0.0018 | 0.0021 | 0.0025 | 0.0031 | 93% |
| Pt–F | 1.945 | 1 | 0.0017 | 0.0017 | 0.0018 | 0.0020 | 0.0025 | 0.0030 | 94% |
| Pt–F | 1.946 | 1 | 0.0018 | 0.0018 | 0.0019 | 0.0021 | 0.0026 | 0.0032 | 92% |
| Pb–F | 2.256 | 1 | 0.0031 | 0.0035 | 0.0045 | 0.0059 | 0.0083 | 0.0108 | 85% |
| Pb–F | 2.259 | 1 | 0.0031 | 0.0035 | 0.0045 | 0.0060 | 0.0083 | 0.0108 | 78% |
| Pb–F | 2.275 | 1 | 0.0034 | 0.0039 | 0.0053 | 0.0071 | 0.0101 | 0.0131 | 81% |
| Pb–F | 2.279 | 1 | 0.0033 | 0.0035 | 0.0046 | 0.0061 | 0.0085 | 0.0110 | 86% |
| Pb–F | 2.300 | 1 | 0.0035 | 0.0038 | 0.0051 | 0.0068 | 0.0096 | 0.0125 | 83% |
| Pb–F | 2.303 | 1 | 0.0035 | 0.0040 | 0.0055 | 0.0073 | 0.0104 | 0.0136 | 76% |
| Pb–F | 2.331 | 1 | 0.0038 | 0.0046 | 0.0065 | 0.0089 | 0.0128 | 0.0167 | 76% |

Where a shell is narrow, a measurement sees its thermal σ² and the static variance of its lengths added together. By kind, and split at any gap of over 0.2 Å, these are:

| Pair | Contacts in the primitive cell | Mean length (Å) | Static variance (Å²) | Thermal σ² at 20 K (Å²) | At 300 K | Range of lengths (Å) | Range of σ² at 300 K |
| --- | --- | --- | --- | --- | --- | --- | --- |
| C–F | 4 | 1.315 | 0.0001 | 0.0019 | 0.0019 | 1.306 to 1.327 | 0.0019 to 0.0020 |
| Na–F | 27 | 2.389 | 0.0172 | 0.0083 | 0.0276 | 2.184 to 2.669 | 0.0097 to 0.0672 |
| Si–F | 6 | 1.688 | 0.0005 | 0.0023 | 0.0027 | 1.660 to 1.719 | 0.0023 to 0.0031 |
| Mn–F | 6 | 1.810 | 0.0005 | 0.0021 | 0.0025 | 1.773 to 1.837 | 0.0023 to 0.0028 |
| Se–F | 4 | 1.758 | 0.0063 | 0.0019 | 0.0024 | 1.674 to 1.860 | 0.0016 to 0.0037 |
| Pt–F | 12 | 1.931 | 0.0001 | 0.0017 | 0.0019 | 1.908 to 1.946 | 0.0018 to 0.0021 |
| Pb–F | 7 | 2.286 | 0.0006 | 0.0034 | 0.0069 | 2.256 to 2.331 | 0.0059 to 0.0089 |

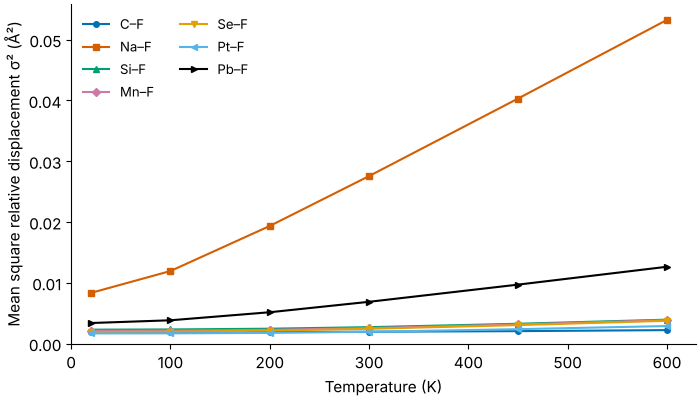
The mean σ² of each kind of near contact in F2. A stiff bond has a small value that rises slowly.

#### Pair distribution

Every pair within 13.5 Å adds a Gaussian of variance σ² at its distance. With ρᵢⱼ(r) the pairs of two elements per Å and per atom, each counted from both of its atoms, ρ the atoms per Å³ and w an element's weight, G(r) = Σ wᵢ·wⱼ·ρᵢⱼ(r)/(⟨w⟩²·r) − 4πr·ρ. Here ρ = 1/13.876. For X-rays w is taken as the atomic number, and for neutrons it is the natural element's scattering length in pymatgen's table. That length is negative for Mn, whose pairs with the other elements give negative peaks. At 300 K, in 1/Å²:

| r (Å) | X-rays | neutrons |
| --- | --- | --- |
| 1.20 | −1.08 | −1.04 |
| 1.30 | −1.02 | −0.02 |
| 1.40 | −1.24 | −1.08 |
| 1.50 | −1.36 | −1.36 |
| 1.60 | −1.27 | −1.13 |
| 1.70 | −0.72 | −0.38 |
| 1.80 | −0.66 | −1.72 |
| 1.90 | 2.15 | 1.18 |
| 2.00 | −0.41 | −0.63 |
| 2.10 | −1.52 | −1.01 |
| 2.20 | −0.78 | −0.29 |
| 2.30 | −0.16 | 0.42 |
| 2.40 | −0.27 | 1.04 |
| 2.50 | −0.08 | 1.14 |
| 2.60 | 0.19 | 1.55 |
| 2.70 | −0.14 | 1.55 |
| 2.80 | −0.85 | 0.97 |
| 2.90 | −1.45 | 0.21 |
| 3.00 | −1.80 | −0.35 |
| 3.10 | −1.97 | −0.69 |
| 3.20 | −2.02 | −0.94 |
| 3.30 | −1.90 | −1.03 |
| 3.40 | −1.38 | −1.00 |
| 3.50 | 0.10 | −0.89 |
| 3.60 | 1.97 | −0.52 |
| 3.70 | 2.74 | −0.47 |
| 3.80 | 2.86 | −0.22 |
| 3.90 | 1.57 | −0.11 |
| 4.00 | 0.86 | −0.26 |
| 4.10 | 0.56 | −0.11 |
| 4.20 | 0.40 | 0.05 |
| 4.30 | 0.48 | 0.18 |
| 4.40 | 0.51 | 0.26 |
| 4.50 | 0.25 | 0.31 |
| 4.60 | −0.20 | 0.40 |
| 4.70 | −0.56 | 0.57 |
| 4.80 | −0.69 | 0.77 |
| 4.90 | −0.67 | 0.88 |
| 5.00 | −0.39 | 0.92 |
| 5.10 | 0.24 | 0.98 |
| 5.20 | 0.84 | 0.94 |
| 5.30 | 0.92 | 0.68 |
| 5.40 | 0.41 | 0.25 |
| 5.50 | −0.23 | −0.20 |
| 5.60 | −0.56 | −0.51 |
| 5.70 | −0.58 | −0.65 |
| 5.80 | −0.72 | −0.73 |
| 5.90 | −1.03 | −0.83 |
| 6.00 | −1.26 | −0.86 |
| 6.10 | −1.42 | −0.81 |
| 6.20 | −1.45 | −0.67 |
| 6.30 | −1.14 | −0.44 |
| 6.40 | −0.63 | −0.17 |
| 6.50 | −0.15 | 0.03 |
| 6.60 | 0.30 | 0.15 |
| 6.70 | 0.75 | 0.26 |
| 6.80 | 1.22 | 0.38 |
| 6.90 | 1.48 | 0.46 |
| 7.00 | 1.30 | 0.40 |
| 7.10 | 0.77 | 0.23 |
| 7.20 | 0.21 | 0.06 |
| 7.30 | −0.25 | −0.05 |
| 7.40 | −0.61 | −0.09 |
| 7.50 | −0.83 | −0.11 |
| 7.60 | −0.93 | −0.14 |
| 7.70 | −0.88 | −0.16 |
| 7.80 | −0.71 | −0.18 |
| 7.90 | −0.48 | −0.19 |
| 8.00 | −0.17 | −0.15 |

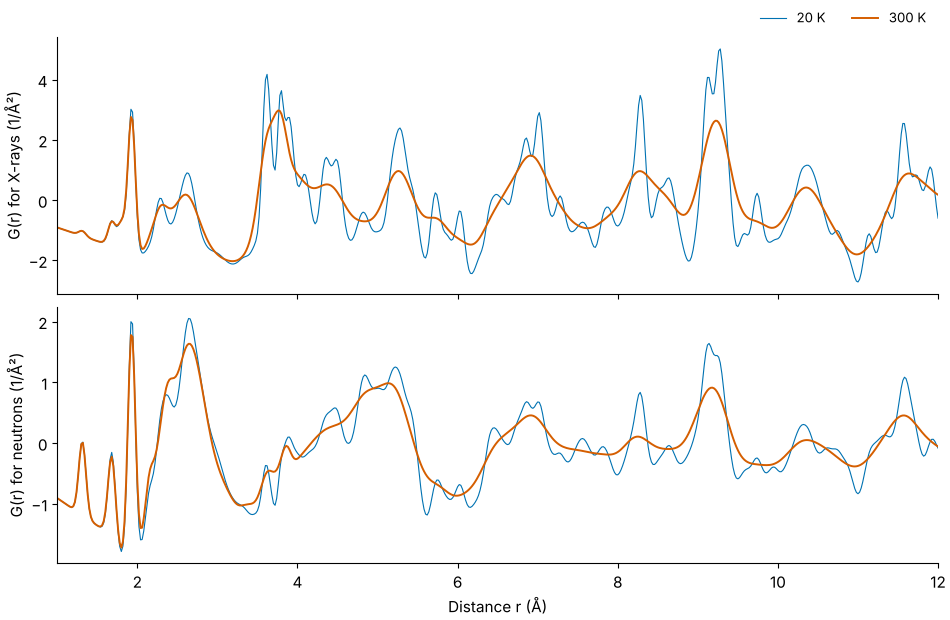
The reduced pair distribution function of F2 at 20 and 300 K, weighted for X-rays and for neutrons. The peaks' widths come from harmonic vibration alone, with no instrument's blur.

#### Kinetic energies and isotopes

An atom's kinetic energy K is half of its share of every mode's energy, and its mean force constant is its mass times its mean square angular frequency. K exceeds the classical 3kT/2 by an amount that, when hot, goes as the force constant over the mass, so among one element's sites the stiffest draws the heavy isotopes most. Modes too soft to count elsewhere are given their classical energy here. For a nominal isotope one unit heavier than the element's mean mass m, whether or not it has one, ln β = (K/kT − 3/2)/(m + 1), to first order in the mass. For the first site below at 300 K that is (104.447/25.852 − 1.5)/(12.01 + 1) = 195.23×10⁻³. Between two phases at equilibrium the difference of their 1000 ln β is the vibrational part of the fractionation, per thousand. In the heaviest elements the nucleus's size matters more.

| Element | Atoms | Nearest neighbour (Å) | K at 20 K (meV) | K at 300 K | K at 600 K | Force constant (N/m) | 1000 ln β at 300 K | At 600 K |
| --- | --- | --- | --- | --- | --- | --- | --- | --- |
| C | 1 | 1.306 | 99.196 | 104.447 | 120.516 | 937 | 195.23 | 63.86 |
| F | 1 | 1.315 | 37.478 | 55.767 | 87.509 | 323 | 32.86 | 9.63 |
| F | 1 | 1.942 | 29.784 | 47.908 | 82.426 | 150 | 17.66 | 4.71 |
| F | 1 | 1.860 | 24.915 | 45.631 | 81.161 | 111 | 13.26 | 3.49 |
| F | 1 | 1.773 | 28.978 | 48.027 | 82.541 | 155 | 17.89 | 4.82 |
| F | 1 | 1.660 | 31.576 | 49.820 | 83.566 | 187 | 21.36 | 5.81 |
| F | 1 | 1.931 | 31.133 | 48.558 | 82.790 | 162 | 18.92 | 5.06 |
| F | 1 | 1.678 | 31.483 | 49.493 | 83.351 | 180 | 20.73 | 5.60 |
| F | 1 | 1.696 | 31.494 | 49.158 | 83.132 | 173 | 20.08 | 5.39 |
| F | 1 | 1.313 | 37.432 | 55.814 | 87.558 | 325 | 32.95 | 9.67 |
| F | 1 | 1.306 | 38.932 | 56.551 | 88.037 | 342 | 34.38 | 10.14 |
| F | 1 | 1.931 | 30.805 | 48.546 | 82.794 | 162 | 18.89 | 5.07 |
| F | 1 | 1.914 | 29.948 | 48.621 | 82.876 | 165 | 19.04 | 5.15 |
| F | 1 | 1.795 | 27.962 | 47.479 | 82.227 | 145 | 16.83 | 4.52 |
| F | 1 | 1.836 | 27.581 | 46.566 | 81.663 | 126 | 15.06 | 3.97 |
| F | 1 | 1.946 | 29.379 | 47.628 | 82.267 | 145 | 17.12 | 4.56 |
| F | 1 | 1.938 | 30.792 | 48.587 | 82.821 | 163 | 18.97 | 5.09 |
| F | 1 | 1.811 | 27.985 | 47.162 | 82.011 | 137 | 16.22 | 4.31 |
| F | 1 | 1.687 | 34.248 | 51.463 | 84.548 | 219 | 24.54 | 6.76 |
| F | 1 | 1.719 | 31.954 | 49.074 | 83.052 | 170 | 19.91 | 5.32 |
| F | 1 | 1.714 | 32.486 | 49.388 | 83.231 | 175 | 20.52 | 5.49 |
| F | 1 | 1.811 | 28.133 | 47.211 | 82.039 | 138 | 16.31 | 4.34 |
| F | 1 | 1.811 | 28.761 | 47.540 | 82.229 | 144 | 16.95 | 4.52 |
| F | 1 | 2.184 | 23.384 | 44.143 | 80.324 | 84 | 10.38 | 2.68 |
| F | 1 | 2.259 | 22.135 | 43.464 | 79.966 | 73 | 9.06 | 2.33 |
| F | 1 | 1.945 | 29.234 | 47.864 | 82.417 | 150 | 17.57 | 4.70 |
| F | 1 | 1.930 | 29.171 | 47.984 | 82.499 | 153 | 17.81 | 4.78 |
| F | 1 | 1.327 | 37.788 | 55.414 | 87.202 | 311 | 32.18 | 9.33 |
| F | 1 | 2.248 | 23.673 | 44.335 | 80.428 | 88 | 10.75 | 2.78 |
| F | 1 | 1.908 | 29.645 | 48.829 | 83.028 | 170 | 19.44 | 5.29 |
| F | 1 | 1.926 | 31.169 | 48.598 | 82.814 | 162 | 19.00 | 5.09 |
| F | 1 | 1.664 | 33.186 | 50.325 | 83.830 | 195 | 22.34 | 6.07 |
| F | 1 | 1.930 | 30.496 | 48.441 | 82.738 | 160 | 18.69 | 5.01 |
| F | 1 | 1.674 | 33.657 | 51.415 | 84.573 | 220 | 24.44 | 6.79 |
| F | 1 | 1.934 | 30.489 | 48.347 | 82.682 | 158 | 18.51 | 4.96 |
| F | 1 | 2.237 | 23.082 | 43.949 | 80.220 | 81 | 10.00 | 2.58 |
| F | 1 | 1.837 | 28.213 | 46.967 | 81.886 | 133 | 15.84 | 4.19 |
| Na | 1 | 2.237 | 16.045 | 41.176 | 78.772 | 45 | 3.87 | 0.98 |
| Na | 1 | 2.348 | 13.680 | 40.529 | 78.443 | 32 | 2.82 | 0.71 |
| Na | 1 | 2.241 | 16.896 | 41.472 | 78.925 | 50 | 4.34 | 1.10 |
| Na | 1 | 2.184 | 17.369 | 41.618 | 79.001 | 53 | 4.58 | 1.17 |
| Si | 1 | 1.660 | 53.142 | 63.491 | 91.520 | 653 | 32.87 | 9.29 |
| Mn | 1 | 1.773 | 36.108 | 52.413 | 84.997 | 670 | 9.43 | 2.57 |
| Se | 1 | 1.674 | 24.983 | 47.175 | 82.158 | 597 | 4.06 | 1.11 |
| Pt | 1 | 1.914 | 18.220 | 44.208 | 80.482 | 931 | 1.07 | 0.29 |
| Pt | 1 | 1.908 | 18.455 | 44.164 | 80.455 | 922 | 1.06 | 0.29 |
| Pb | 1 | 2.256 | 7.020 | 39.426 | 77.886 | 109 | 0.12 | 0.03 |
| Pb | 1 | 2.300 | 7.642 | 39.442 | 77.893 | 111 | 0.12 | 0.03 |
| Pb | 1 | 2.303 | 7.237 | 39.412 | 77.878 | 107 | 0.12 | 0.03 |
| Pb | 1 | 2.259 | 7.910 | 39.549 | 77.948 | 130 | 0.14 | 0.04 |

### Limits

As a test, six supercells were drawn from the harmonic phonons' own distribution of displacements, with zero-point motion. This is the rms force that the harmonic constants miss in them, as a share of the whole, at the first of 100, 300 and 600 K where it passes 40%. The test's supercell is smaller than the phonons', and has harmonic constants of its own. A large share need not shift an element's mean frequency much.

| T (K) | All atoms of F2 | C | F | Na | Si | Mn | Se | Pt | Pb |
| --- | --- | --- | --- | --- | --- | --- | --- | --- | --- |
| 300 | 35% | 23% | 41% | 54% | 26% | 20% | 31% | 21% | 40% |
| 600 | 52% | 28% | 58% | 76% | 33% | 36% | 42% | 25% | 60% |

The motion is harmonic, so the peaks are symmetric. These values have no error bar of their own. With the force constants interpolated between the supercell's own wave vectors, F2 has imaginary modes down to 0.08i THz, which are left out of any sum that meets them. At q = (0, 1/8, 0) in the conventional cell's reciprocal axes, interpolation gives 0.08i THz, and a supercell that holds that wave vector gives 0.19 THz. So that mode is an artefact of the interpolation. The potential has no spins, so magnetic order, its heat capacity and its coupling to the lattice are left out. In F2 52% of the rms force at 600 K isn't harmonic, so its values at that temperature and above are rough. For Na in F2 54% of the rms force isn't harmonic at 300 K, so that element's motion is rough from there. No separate long-range electric term is added to the phonons, so the splitting of longitudinal from transverse optical modes is missing at Γ and rough near it. The Na–F shell has no clear end, as the next distance after 2.669 Å is 2.922 Å.

## Optical properties of Na4MnSiPt2Pb4CSeF36 in polymorph F2

Values are for ordering F2-1 (P1) alone. It stands for 96% of this polymorph's weight at 300 K, which includes any orderings that have no DFT of their own.

#### Set-up

The cell has 50 atoms, and these vectors in Å, which fix the axes x, y and z and all fractional coordinates: a₁ = (8.2425, -0.0109, 0.0066); a₂ = (1.0498, 9.0243, -0.0011); a₃ = (0.1729, 0.2362, 9.2168). The ground state is that of r²SCAN+rVV10 in VASP, at 600 eV on a 2×2×2 mesh, with 409 valence electrons. A Hubbard U − J of 2.5 eV on the d shell of Mn is added, as calculated in VASP for this composition, chosen within the range tried to match HSE06's moment, and the structure is kept as it was relaxed, without a U and with the relaxation's own spins. The spins are parallel, as in the relaxation, which need not be the lowest order.

```
       N       E                     dE             d eps       ncg     rms          rms(c)
DAV:   1     0.116446561600E+05    0.11645E+05   -0.18439E+05  8488   0.250E+03
DAV:   2     0.247524663085E+04   -0.91694E+04   -0.86656E+04 10168   0.122E+03
DAV:   3    -0.236234110461E+03   -0.27115E+04   -0.25161E+04 12368   0.684E+02
DAV:   4    -0.755406590304E+03   -0.51917E+03   -0.49933E+03 15528   0.335E+02
DAV:   5    -0.798163018703E+03   -0.42756E+02   -0.40932E+02 15776   0.103E+02
DAV:   6    -0.801870088333E+03   -0.37071E+01   -0.35732E+01 14760   0.251E+01    0.878E+01
DAV:   7    -0.616872738773E+03    0.18500E+03   -0.10252E+02 13928   0.591E+01    0.592E+01
DAV:   8    -0.607444554668E+03    0.94282E+01   -0.48406E+01 15184   0.420E+01    0.463E+01
DAV:   9    -0.608274451557E+03   -0.82990E+00   -0.75754E+00 15208   0.152E+01    0.445E+01
DAV:  10    -0.609391960443E+03   -0.11175E+01   -0.36406E+00 15080   0.127E+01    0.154E+01
DAV:  11    -0.608317077837E+03    0.10749E+01   -0.35485E+00 15088   0.189E+01    0.575E+00
DAV:  12    -0.608348732175E+03   -0.31654E-01   -0.57049E-01 13944   0.287E+00    0.395E+00
DAV:  13    -0.608341524152E+03    0.72080E-02   -0.11157E-01 15208   0.256E+00    0.203E+00
DAV:  14    -0.608334267499E+03    0.72567E-02   -0.44941E-02 14784   0.120E+00    0.197E+00
DAV:  15    -0.608336100357E+03   -0.18329E-02   -0.61576E-03 14880   0.538E-01    0.158E+00
DAV:  16    -0.608336959246E+03   -0.85889E-03   -0.26287E-03 14456   0.317E-01    0.102E+00
DAV:  17    -0.608336645434E+03    0.31381E-03   -0.77780E-04 14760   0.187E-01    0.865E-01
DAV:  18    -0.608336421467E+03    0.22397E-03   -0.31594E-04 14488   0.134E-01    0.627E-01
DAV:  19    -0.608336184977E+03    0.23649E-03   -0.40963E-04 14528   0.137E-01    0.454E-01
DAV:  20    -0.608336106222E+03    0.78755E-04   -0.44959E-05  7696   0.666E-02    0.292E-01
DAV:  21    -0.608336014079E+03    0.92142E-04   -0.14637E-04 11752   0.745E-02    0.176E-01
DAV:  22    -0.608335989366E+03    0.24714E-04   -0.22524E-05  5672   0.401E-02    0.136E-01
DAV:  23    -0.608335971517E+03    0.17849E-04   -0.28992E-05  6216   0.401E-02    0.777E-02
DAV:  24    -0.608335967095E+03    0.44218E-05   -0.13716E-05  5376   0.363E-02
   1 F= -.60833597E+03 E0= -.60833597E+03  d E =-.310852E-38  mag=     3.0000
```

Its density was then held while many empty bands were found on other meshes. ε₂ is the sum of the squared dipoles of all the vertical transitions at each energy, broadened by Gaussians of 0.1 eV, since tetrahedra need too much memory in so large a cell. This treats electrons and holes as independent, so it has no excitons, no local fields and no transitions that need a phonon. These are the optical run's main settings.

```
ENCUT = 600
NBANDS = 404
ISMEAR = 0
SIGMA = 0.1
ISPIN = 2
LDAU = True
LDAUL = -1 -1 -1 -1 2 -1 -1 -1
LDAUU = 0.0 0.0 0.0 0.0 2.5 0.0 0.0 0.0
METAGGA = R2SCAN
LUSE_VDW = True
BPARAM = 11.95
CPARAM = 0.0093
ICHARG = 11
LOPTICS = True
OMEGAMAX = 120
NEDOS = 12001
CSHIFT = 1e-06
```

#### Convergence

On the 2×1×1 mesh VASP's real part begins with the static tensor:

```
  frequency dependent      REAL DIELECTRIC FUNCTION (independent particle, no local field effects) density-density
     E(ev)        X           Y           Z
    0.000000    2.614623    2.687754    2.653235
```

On the 3×2×2 mesh VASP's real part begins with the static tensor:

```
  frequency dependent      REAL DIELECTRIC FUNCTION (independent particle, no local field effects) density-density
     E(ev)        X           Y           Z
    0.000000    2.626711    2.682471    2.673002
```

| Mesh | Distinct points | Bands | Complete to (eV) | Least direct gap (eV) | ε₁(0) along x | Along y | Along z | Mean |
| --- | --- | --- | --- | --- | --- | --- | --- | --- |
| 2×1×1 | 2 | 408 | 27.48 | 2.231 | 2.614 | 2.688 | 2.653 | 2.652 |
| 3×2×2 | 8 | 416 | 27.95 | 2.209 | 2.627 | 2.682 | 2.673 | 2.661 |

A run is complete up to its top band's lowest level, measured from the valence top. VASP rounds the number of bands up to suit its processors, so two meshes can have unlike numbers. The finer mesh is the one used from here on. As a check, the static limit was also summed directly from the dipoles at the mesh's points, as ε = 1 + (8π e²/V) Σ w r²/ΔE, where r² is the squared dipole as a mean over x, y and z, with e² = 14.400 eV Å, V = 685.67 Å³ and w each point's weight with its spins. That gives 2.661, against 2.661 from VASP. Up to 25 eV, where both runs are complete, this sum is 2.550 on the coarser mesh and 2.551 on the finer. The table shows how this sum and the oscillator strengths build up with the transitions' energy.

| Up to (eV) | ε₁(0) so far | Electrons' worth of strength |
| --- | --- | --- |
| 3 | 1.010 | 0.03 |
| 4 | 1.030 | 0.15 |
| 5 | 1.067 | 0.53 |
| 6 | 1.176 | 2.24 |
| 7 | 1.415 | 7.30 |
| 8 | 1.747 | 16.39 |
| 9 | 1.895 | 21.68 |
| 10 | 1.985 | 25.67 |
| 12 | 2.073 | 30.91 |
| 14 | 2.165 | 38.61 |
| 16 | 2.248 | 47.92 |
| 18 | 2.333 | 60.23 |
| 20 | 2.406 | 73.27 |
| 22 | 2.482 | 89.89 |
| 24 | 2.532 | 103.11 |
| 26 | 2.567 | 113.88 |
| 28 | 2.594 | 123.68 |
| 30 | 2.614 | 131.72 |
| all | 2.661 | 167.42 |

A complete set of bands would give about the cell's 409 electrons, so 242 are missing, all in transitions above 27.95 eV. One electron's strength at the energy ΔE adds (4π e² ħ²/mV)/ΔE² = 2.01 eV²/ΔE² to the static permittivity. So the permittivity here is too low, by at most 242 × 2.01/27.95² = 0.62, and by less as far as those transitions lie higher.

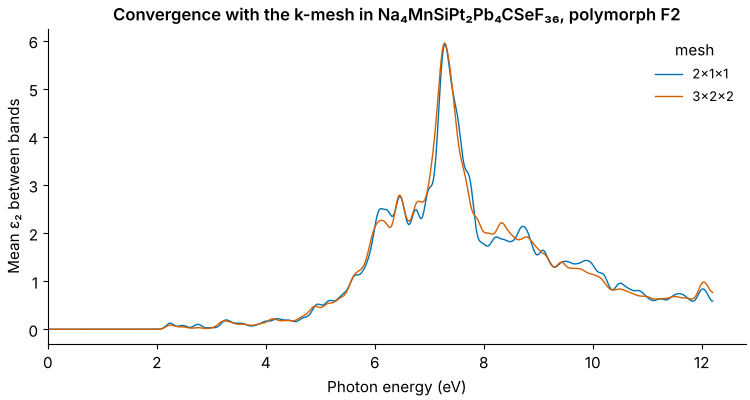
The mean ε₂ of transitions between bands on each k-mesh, as calculated, with no shift and no further smoothing.

#### The gap

The band edges were sought on the finer mesh and in a further run at the held density, at Γ and at the points where the band edges lay without a U. These are VASP's levels in eV round the gap, where the edges and the least direct gap lie.

```
 spin component 1
 k-point     2 :       0.3333    0.0000    0.3333
  band No.  band energies     occupation
    205      -0.2107      1.00000
    206       0.0570      1.00000
    207       2.2595      0.00000
    208       2.5270      0.00000
 spin component 1
 k-point     3 :       0.0000    0.0000    0.0000
  band No.  band energies     occupation
    205      -0.1942      1.00000
    206      -0.0429      1.00000
    207       2.2202      0.00000
    208       2.5194      0.00000
```

So r²SCAN+rVV10+U has the valence top at (0.333, 0, 0.333), spin 1 and the conduction bottom at Γ, spin 1, and its gap is 2.2202 − 0.0570 = 2.163 eV. The least direct gap is 2.203 eV, at (0.333, 0, 0.333), spin 1.

A semilocal functional tends to make gaps too narrow, so the levels were calculated again in the hybrid HSE06, with no U. A gap needs fewer k-points than a spectrum does. It was run at 500 eV on a 2×1×1 mesh, with the points where the band edges lay without a U added at no weight where the mesh lacks them. r²SCAN+U was run first with the same settings and no rVV10, to give the starting orbitals and a gap to compare with.

```
 spin component 1
 k-point     1 :       0.0000    0.0000    0.0000
  band No.  band energies     occupation
    205      -0.1893      1.00000
    206      -0.0383      1.00000
    207       2.2220      0.00000
    208       2.5123      0.00000
 k-point     2 :       0.5000    0.0000    0.0000
  band No.  band energies     occupation
    205      -0.2165      1.00000
    206       0.0122      1.00000
    207       2.2382      0.00000
    208       2.5154      0.00000
 k-point     3 :       0.3333    0.0000    0.3333
  band No.  band energies     occupation
    205      -0.2063      1.00000
    206       0.0627      1.00000
    207       2.2599      0.00000
    208       2.5196      0.00000
 spin component 2
 k-point     1 :       0.0000    0.0000    0.0000
  band No.  band energies     occupation
    202      -0.1927      1.00000
    203      -0.0491      1.00000
    204       2.9498      0.00000
    205       3.0928      0.00000
 k-point     2 :       0.5000    0.0000    0.0000
  band No.  band energies     occupation
    202      -0.2196      1.00000
    203       0.0065      1.00000
    204       2.9724      0.00000
    205       3.1046      0.00000
 k-point     3 :       0.3333    0.0000    0.3333
  band No.  band energies     occupation
    202      -0.2098      1.00000
    203       0.0571      1.00000
    204       2.9603      0.00000
    205       3.1192      0.00000
```

Its gap is 2.2220 − 0.0627 = 2.159 eV, and its least direct gap among these few points 2.197 eV. The hybrid then took these settings and cycles.

```
ENCUT = 500
NBANDS = 224
ISPIN = 2
GGA = PE
LHFCALC = True
HFSCREEN = 0.20787
PRECFOCK = Fast
```

```
       N       E                     dE             d eps       ncg     rms          rms(c)
DAV:   1    -0.303014173954E+03   -0.30301E+03   -0.13130E+01  4512   0.270E+01    0.539E+00
DAV:   2    -0.302953062466E+03    0.61111E-01   -0.71985E-01  4896   0.629E+00    0.316E+00
DAV:   3    -0.302856930344E+03    0.96132E-01   -0.15005E-01  4832   0.322E+00    0.221E+00
DAV:   4    -0.302822950647E+03    0.33980E-01   -0.55125E-02  3632   0.160E+00    0.168E+00
DAV:   5    -0.302810273764E+03    0.12677E-01   -0.20245E-02  3104   0.103E+00    0.126E+00
DAV:   6    -0.302805607474E+03    0.46663E-02   -0.90364E-03  2736   0.604E-01    0.943E-01
DAV:   7    -0.302803762835E+03    0.18446E-02   -0.34750E-03  2288   0.415E-01    0.707E-01
DAV:   8    -0.302802979844E+03    0.78299E-03   -0.14308E-03  1888   0.280E-01    0.533E-01
DAV:   9    -0.302802626634E+03    0.35321E-03   -0.67870E-04  1632   0.222E-01
   1 F= -.30280263E+03 E0= -.30280263E+03  d E =-.376143E-35  mag=     3.0000
```

These are its levels at every point that was run.

```
 spin component 1
 k-point     1 :       0.0000    0.0000    0.0000
  band No.  band energies     occupation
    205      -1.0638      1.00000
    206      -0.9165      1.00000
    207       2.6270      0.00000
    208       2.9433      0.00000
 k-point     2 :       0.5000    0.0000    0.0000
  band No.  band energies     occupation
    205      -1.1899      1.00000
    206      -0.7957      1.00000
    207       2.6459      0.00000
    208       2.9465      0.00000
 k-point     3 :       0.3333    0.0000    0.3333
  band No.  band energies     occupation
    205      -1.2228      1.00000
    206      -0.7591      1.00000
    207       2.6656      0.00000
    208       2.9488      0.00000
 spin component 2
 k-point     1 :       0.0000    0.0000    0.0000
  band No.  band energies     occupation
    202      -1.0760      1.00000
    203      -0.9286      1.00000
    204       3.3362      0.00000
    205       3.3959      0.00000
 k-point     2 :       0.5000    0.0000    0.0000
  band No.  band energies     occupation
    202      -1.1992      1.00000
    203      -0.8030      1.00000
    204       3.3537      0.00000
    205       3.4018      0.00000
 k-point     3 :       0.3333    0.0000    0.3333
  band No.  band energies     occupation
    202      -1.2388      1.00000
    203      -0.7661      1.00000
    204       3.3440      0.00000
    205       3.3949      0.00000
```

The valence top lies at (0.333, 0, 0.333) in spin 1 and the conduction bottom at Γ in spin 1, so the gap is 2.6270 − (-0.7591) = 3.386 eV. Among these points the least direct gap is 3.425 eV, at (0.333, 0, 0.333). At the same settings the hybrid thus changes the gap by +1.227 eV. Those settings, with no rVV10, a lower cutoff and fewer points, take the gap from r²SCAN+rVV10+U's 2.163 to 2.159 eV, which no error bar here covers. Against the gap of the spectrum's own bands, HSE06's lies 3.3861 − 2.1632 = 1.2229 eV higher. Moving all their empty levels up by that puts their least direct gap at 2.203 + 1.223 = 3.43 eV.

These are the gaps within each spin, from the levels of those two runs.

| Spin | r²SCAN+U (eV) | HSE06 (eV) | Change |
| --- | --- | --- | --- |
| 1 | 2.159 | 3.386 | +1.227 |
| 2 | 2.893 | 4.102 | +1.209 |

For an error bar both were run again on a 1×1×1 mesh. First r²SCAN+U, then HSE06:

```
 spin component 1
 k-point     2 :       0.3333    0.0000    0.3333
  band No.  band energies     occupation
    205      -0.2071      1.00000
    206       0.0626      1.00000
    207       2.2572      0.00000
    208       2.5178      0.00000
 spin component 1
 k-point     1 :       0.0000    0.0000    0.0000
  band No.  band energies     occupation
    205      -0.1896      1.00000
    206      -0.0383      1.00000
    207       2.2195      0.00000
    208       2.5105      0.00000
```

```
 spin component 1
 k-point     2 :       0.3333    0.0000    0.3333
  band No.  band energies     occupation
    205      -1.2140      1.00000
    206      -0.7496      1.00000
    207       2.6636      0.00000
    208       2.9436      0.00000
 spin component 1
 k-point     1 :       0.0000    0.0000    0.0000
  band No.  band energies     occupation
    205      -1.0702      1.00000
    206      -0.9212      1.00000
    207       2.6283      0.00000
    208       2.9481      0.00000
```

Here the gaps are 2.2195 − 0.0626 = 2.157 eV and 2.6283 − (-0.7496) = 3.378 eV, so the hybrid's change is +1.221 eV. HSE06's gaps on the two meshes differ by |3.3861 − 3.3779| = 0.0082 eV.

Heavy atoms' orbitals make up part of the band edges, so r²SCAN+U was also run with spinors and spin–orbit coupling, self-consistently on a 2×2×2 mesh with the points where the band edges lay without a U added, and with the spins along z. These are the edges without the coupling, and then with it, where each level holds one electron.

```
 spin component 1
 k-point     6 :       0.5000    0.0000    0.5000
  band No.  band energies     occupation
    205      -0.2086      1.00000
    206       0.0873      1.00000
    207       2.2779      0.00000
    208       2.5327      0.00000
 spin component 1
 k-point     1 :       0.0000    0.0000    0.0000
  band No.  band energies     occupation
    205      -0.1886      1.00000
    206      -0.0371      1.00000
    207       2.2262      0.00000
    208       2.5236      0.00000
```

```
 k-point     6 :       0.5000    0.0000    0.5000
  band No.  band energies     occupation
    406       0.0267      1.00000
    407       0.0278      1.00000
    408       0.1987      1.00000
    409       0.2016      1.00000
    410       2.2678      0.00000
    411       2.5249      0.00000
    412       2.9782      0.00000
    413       2.9798      0.00000
 k-point     1 :       0.0000    0.0000    0.0000
  band No.  band energies     occupation
    406       0.0094      1.00000
    407       0.0098      1.00000
    408       0.1461      1.00000
    409       0.1504      1.00000
    410       2.2174      0.00000
    411       2.5155      0.00000
    412       2.9644      0.00000
    413       3.0275      0.00000
```

The gap goes from 2.2262 − 0.0873 = 2.139 eV to 2.2174 − 0.2016 = 2.016 eV, a change of -0.123 eV. Added to HSE06's gap, that gives 3.26 eV. The spectrum below leaves the coupling out.

#### Which transitions are allowed

A transition's oscillator strength along an axis is f = ΔE |r|² / (ħ²/2m), with r the dipole between its two states, read from VASP's file WAVEDER. It is added up over degenerate levels, for one spin. ħ²/2m is 3.810 eV Å². Here and below, physical constants are CODATA's. V1 is the highest filled band and C1 the lowest empty one. Here a transition counts as allowed if f reaches 0.05 along some axis, as forbidden if it stays under 0.001, and as weak in between. These are the lowest at the points of the further run, among those from at most the 11 highest filled bands to at most the 7 lowest empty ones, with r²SCAN+rVV10+U's own energies.

At (0.333, 0.5, 0.5):

| ΔE (eV) | Spin | From | To | r² along x, y, z (Å²) | f along x | f along y | f along z | Kind |
| --- | --- | --- | --- | --- | --- | --- | --- | --- |
| 2.209 | 1 | V1 (F p 49%, Pt d 31% and Pb s 18%) | C1 (Mn d 64% and F p 29%) | 0.0180, 0.0026, 0.0022 | 0.0104 | 0.0015 | 0.0013 | weak |
| 2.481 | 1 | V1 (F p 49%, Pt d 31% and Pb s 18%) | C2 (Mn d 66% and F p 31%) | 0.0005, 0.0019, 0.0005 | 0.0003 | 0.0013 | 0.0003 | weak |
| 2.494 | 1 | V2 (Pt d 58% and F p 40%) | C1 (Mn d 64% and F p 29%) | 0.0012, 0.0012, 0.0003 | 0.0008 | 0.0008 | 0.0002 | forbidden |
| 2.513 | 1 | V3 (Pt d 55% and F p 42%) | C1 (Mn d 64% and F p 29%) | 0.0002, 0.0011, 0.0006 | 0.0001 | 0.0007 | 0.0004 | forbidden |
| 2.531 | 1 | V4 (Pt d 58% and F p 41%) | C1 (Mn d 64% and F p 29%) | 0.0001, 0.0022, 0.0015 | 0.0001 | 0.0015 | 0.0010 | weak |
| 2.562 | 1 | V5 (Pt d 57% and F p 40%) | C1 (Mn d 64% and F p 29%) | 0.0004, 0.0052, 0.0006 | 0.0003 | 0.0035 | 0.0004 | weak |
| 2.721 | 1 | V6 (Pt d 54% and F p 39%) | C1 (Mn d 64% and F p 29%) | 0.0057, 0.0152, 0.0025 | 0.0040 | 0.0109 | 0.0018 | weak |
| 2.766 | 1 | V2 (Pt d 58% and F p 40%) | C2 (Mn d 66% and F p 31%) | 0.0005, 0.0002, 0.0003 | 0.0004 | 0.0002 | 0.0002 | forbidden |
| 2.784 | 1 | V3 (Pt d 55% and F p 42%) | C2 (Mn d 66% and F p 31%) | 0.0002, 0.0001, 0.0004 | 0.0001 | 0.0000 | 0.0003 | forbidden |
| 2.802 | 1 | V4 (Pt d 58% and F p 41%) | C2 (Mn d 66% and F p 31%) | 0.0001, 0.0000, 0.0001 | 0.0001 | 0.0000 | 0.0001 | forbidden |
| 2.833 | 1 | V5 (Pt d 57% and F p 40%) | C2 (Mn d 66% and F p 31%) | 0.0002, 0.0004, 0.0007 | 0.0001 | 0.0003 | 0.0005 | forbidden |
| 2.892 | 2 | V1 (F p 49%, Pt d 31% and Pb s 18%) | C1 (Pt d 60% and F p 31%) | 0.0035, 0.0004, 0.0000 | 0.0026 | 0.0003 | 0.0000 | weak |

At (0.333, 0, 0.333):

| ΔE (eV) | Spin | From | To | r² along x, y, z (Å²) | f along x | f along y | f along z | Kind |
| --- | --- | --- | --- | --- | --- | --- | --- | --- |
| 2.203 | 1 | V1 (F p 49%, Pt d 31% and Pb s 18%) | C1 (Mn d 66% and F p 29%) | 0.0031, 0.1149, 0.0021 | 0.0018 | 0.0664 | 0.0012 | allowed |
| 2.470 | 1 | V1 (F p 49%, Pt d 31% and Pb s 18%) | C2 (Mn d 66% and F p 31%) | 0.0001, 0.0017, 0.0002 | 0.0000 | 0.0011 | 0.0001 | weak |
| 2.470 | 1 | V2 (Pt d 52% and F p 43%) | C1 (Mn d 66% and F p 29%) | 0.0030, 0.0016, 0.0010 | 0.0020 | 0.0011 | 0.0006 | weak |
| 2.528 | 1 | V3 (Pt d 57% and F p 41%) | C1 (Mn d 66% and F p 29%) | 0.0011, 0.0009, 0.0008 | 0.0007 | 0.0006 | 0.0005 | forbidden |
| 2.536 | 1 | V4 (Pt d 59% and F p 40%) | C1 (Mn d 66% and F p 29%) | 0.0004, 0.0001, 0.0007 | 0.0002 | 0.0001 | 0.0005 | forbidden |
| 2.562 | 1 | V5 (Pt d 58% and F p 40%) | C1 (Mn d 66% and F p 29%) | 0.0000, 0.0023, 0.0001 | 0.0000 | 0.0015 | 0.0001 | weak |
| 2.738 | 1 | V2 (Pt d 52% and F p 43%) | C2 (Mn d 66% and F p 31%) | 0.0003, 0.0006, 0.0000 | 0.0002 | 0.0004 | 0.0000 | forbidden |
| 2.784 | 1 | V6 (Pt d 61% and F p 37%) | C1 (Mn d 66% and F p 29%) | 0.0023, 0.0079, 0.0026 | 0.0017 | 0.0058 | 0.0019 | weak |
| 2.795 | 1 | V3 (Pt d 57% and F p 41%) | C2 (Mn d 66% and F p 31%) | 0.0002, 0.0003, 0.0004 | 0.0001 | 0.0002 | 0.0003 | forbidden |
| 2.803 | 1 | V4 (Pt d 59% and F p 40%) | C2 (Mn d 66% and F p 31%) | 0.0002, 0.0006, 0.0003 | 0.0001 | 0.0004 | 0.0002 | forbidden |
| 2.830 | 1 | V5 (Pt d 58% and F p 40%) | C2 (Mn d 66% and F p 31%) | 0.0001, 0.0003, 0.0005 | 0.0001 | 0.0003 | 0.0004 | forbidden |
| 2.900 | 2 | V1 (F p 49%, Pt d 31% and Pb s 18%) | C1 (Pt d 61% and F p 32%) | 0.0005, 0.0006, 0.0009 | 0.0003 | 0.0004 | 0.0006 | forbidden |

At Γ:

| ΔE (eV) | Spin | From | To | r² along x, y, z (Å²) | f along x | f along y | f along z | Kind |
| --- | --- | --- | --- | --- | --- | --- | --- | --- |
| 2.263 | 1 | V1 (F p 48%, Pt d 37% and Pb s 13%) | C1 (Mn d 64% and F p 28%) | 0.0119, 0.0133, 0.0008 | 0.0071 | 0.0079 | 0.0005 | weak |
| 2.414 | 1 | V2 (Pt d 46% and F p 44%) | C1 (Mn d 64% and F p 28%) | 0.0044, 0.0315, 0.0008 | 0.0028 | 0.0200 | 0.0005 | weak |
| 2.494 | 1 | V3 (Pt d 58% and F p 40%) | C1 (Mn d 64% and F p 28%) | 0.0005, 0.0016, 0.0000 | 0.0003 | 0.0011 | 0.0000 | weak |
| 2.499 | 1 | V4 (Pt d 57% and F p 41%) | C1 (Mn d 64% and F p 28%) | 0.0003, 0.0110, 0.0030 | 0.0002 | 0.0072 | 0.0020 | weak |
| 2.524 | 1 | V5 (Pt d 55% and F p 40%) | C1 (Mn d 64% and F p 28%) | 0.0001, 0.0273, 0.0000 | 0.0000 | 0.0181 | 0.0000 | weak |
| 2.562 | 1 | V1 (F p 48%, Pt d 37% and Pb s 13%) | C2 (Mn d 65% and F p 31%) | 0.0008, 0.0000, 0.0007 | 0.0005 | 0.0000 | 0.0005 | forbidden |
| 2.713 | 1 | V6 (F p 46%, Pt d 39% and Pb s 13%) | C1 (Mn d 64% and F p 28%) | 0.0049, 0.0587, 0.0012 | 0.0035 | 0.0418 | 0.0008 | weak |
| 2.714 | 1 | V2 (Pt d 46% and F p 44%) | C2 (Mn d 65% and F p 31%) | 0.0011, 0.0004, 0.0003 | 0.0008 | 0.0003 | 0.0003 | forbidden |
| 2.780 | 1 | V7 (F p 43%, Pt d 41% and Pb s 14%) | C1 (Mn d 64% and F p 28%) | 0.0003, 0.0661, 0.0033 | 0.0002 | 0.0483 | 0.0024 | weak |
| 2.793 | 1 | V3 (Pt d 58% and F p 40%) | C2 (Mn d 65% and F p 31%) | 0.0001, 0.0002, 0.0002 | 0.0001 | 0.0001 | 0.0002 | forbidden |
| 2.798 | 1 | V4 (Pt d 57% and F p 41%) | C2 (Mn d 65% and F p 31%) | 0.0000, 0.0000, 0.0000 | 0.0000 | 0.0000 | 0.0000 | forbidden |
| 2.823 | 1 | V5 (Pt d 55% and F p 40%) | C2 (Mn d 65% and F p 31%) | 0.0004, 0.0026, 0.0000 | 0.0003 | 0.0019 | 0.0000 | weak |

The lowest transition, at (0.333, 0, 0.333), goes from F p 49%, Pt d 31% and Pb s 18% to Mn d 66% and F p 29%. It is allowed, with f = 0.066 along y.

#### The spectrum

These are rows of VASP's imaginary part, every 0.1 eV and then every 0.5, on the 3×2×2 mesh, from just under the gap, before any shift.

```
  frequency dependent IMAGINARY DIELECTRIC FUNCTION (independent particle, no local field effects) density-density
     E(ev)      X         Y         Z
    2.000000    0.000210    0.001368    0.000034
    2.100000    0.005689    0.040836    0.000892
    2.200000    0.027203    0.190078    0.004047
    2.300000    0.038952    0.183124    0.006062
    2.400000    0.040926    0.097734    0.011455
    2.500000    0.038811    0.081014    0.020421
    2.600000    0.021511    0.047520    0.012999
    2.700000    0.020268    0.060156    0.008517
    2.800000    0.021697    0.058244    0.010411
    2.900000    0.016243    0.018774    0.017036
    3.000000    0.022177    0.023015    0.039669
    3.100000    0.055631    0.136362    0.044688
    3.200000    0.109446    0.251569    0.133288
    3.300000    0.106696    0.151742    0.245199
    3.400000    0.096549    0.095800    0.196453
    3.500000    0.098822    0.077454    0.135894
    3.600000    0.095098    0.076458    0.139011
    3.700000    0.062516    0.068311    0.118260
    3.800000    0.062701    0.116288    0.102048
    3.900000    0.085786    0.177748    0.083149
    4.000000    0.107275    0.235063    0.097573
    4.100000    0.169029    0.292284    0.174575
    4.200000    0.175699    0.223752    0.193238
    4.300000    0.165230    0.155187    0.205832
    4.400000    0.135824    0.148086    0.261816
    4.500000    0.143494    0.193513    0.183685
    4.600000    0.188961    0.279067    0.191731
    4.700000    0.242543    0.369932    0.243322
    4.800000    0.409174    0.417541    0.311616
    4.900000    0.560048    0.458986    0.425606
    5.000000    0.445703    0.424608    0.483735
    5.100000    0.509738    0.455775    0.565734
    5.200000    0.614913    0.471313    0.553414
    5.300000    0.754119    0.532249    0.509455
    5.400000    0.834675    0.675826    0.522702
    5.500000    1.000210    0.803842    0.638182
    5.600000    1.264012    1.085339    0.899254
    5.700000    1.342222    1.249596    1.048588
    5.800000    1.454119    1.316046    1.226768
    5.900000    1.933178    1.450408    1.754138
    6.000000    2.186338    1.722596    2.440754
    6.100000    2.247819    1.906272    2.647398
    6.200000    2.356942    1.750896    2.532828
    6.300000    2.185873    1.745764    2.447136
    6.400000    2.612283    2.082542    3.147593
    6.500000    2.827124    2.212618    3.047663
    6.600000    2.343452    2.099534    2.387204
    6.700000    2.250184    2.412615    2.616848
    6.800000    2.619931    2.383601    2.972212
    6.900000    2.645837    2.386392    2.947095
    7.000000    2.658577    3.301972    3.352063
    7.100000    3.350810    4.421747    4.262991
    7.200000    4.723211    5.941005    5.499961
    7.300000    5.607621    6.404686    5.813116
    7.400000    5.156109    5.656496    4.925153
    7.500000    4.169583    4.622024    3.782035
    7.600000    3.430307    3.878142    3.053394
    7.700000    2.783136    3.126179    2.886796
    7.800000    2.018245    2.925950    2.367370
    7.900000    1.557689    2.969930    2.265922
    8.000000    1.485436    2.215740    2.391357
    8.100000    1.589159    1.869237    2.517646
    8.200000    1.680727    2.119830    2.211835
    8.300000    1.838106    2.618823    2.121364
    8.400000    1.791442    2.519886    2.053877
    8.500000    1.636731    2.239228    2.076003
    8.600000    1.677038    2.003232    1.955174
    8.700000    1.808519    1.941857    1.876638
    8.800000    1.844204    1.892897    2.015703
    8.900000    1.768488    1.834612    1.828561
    9.000000    1.668291    1.706200    1.631381
    9.100000    1.568370    1.535994    1.613033
    9.200000    1.440603    1.346214    1.498602
    9.300000    1.295286    1.242901    1.345203
    9.400000    1.273626    1.487539    1.377403
    9.500000    1.236172    1.458826    1.309180
    9.600000    1.228486    1.348953    1.253692
    9.700000    1.152563    1.356041    1.258111
    9.800000    1.165516    1.336079    1.223032
    9.900000    1.233987    1.253255    1.043688
   10.000000    1.153127    1.236004    1.045417
   10.100000    1.075527    1.188050    1.035763
   10.200000    1.013132    1.092525    0.882875
   10.300000    0.890118    0.930485    0.743905
   10.400000    0.840494    0.927518    0.679615
   10.500000    0.843815    0.993170    0.666996
   10.600000    0.865920    0.948332    0.601624
   10.700000    0.851092    0.819860    0.598691
   10.800000    0.790763    0.719122    0.613548
   10.900000    0.781627    0.692151    0.590433
   11.000000    0.776223    0.666528    0.597208
   11.100000    0.695362    0.638349    0.575559
   11.200000    0.643542    0.662109    0.588758
   11.300000    0.621224    0.654883    0.638245
   11.400000    0.605191    0.617424    0.747235
   11.500000    0.589521    0.598897    0.839068
   11.600000    0.590662    0.621285    0.774769
   11.700000    0.645024    0.651671    0.664577
   11.800000    0.658158    0.625175    0.616762
   11.900000    0.789634    0.625393    0.717794
   12.000000    1.160263    0.698787    0.998877
   12.100000    1.104552    0.718661    0.917039
   12.200000    0.933490    0.705085    0.660508
   12.500000    1.002373    0.770958    0.899939
   13.000000    1.002578    0.799798    0.941906
   13.500000    0.893179    0.899463    0.921865
   14.000000    0.939685    1.050520    0.980085
   14.500000    0.948224    0.895379    0.957235
   15.000000    1.016334    0.974993    0.930469
   15.500000    1.103047    0.898617    1.030578
   16.000000    1.194722    0.996604    1.047361
   16.500000    1.139906    1.088897    1.100353
   17.000000    1.148199    1.146513    1.123850
   17.500000    1.167566    1.164867    1.197418
   18.000000    1.114400    1.076475    1.086259
   18.500000    1.047356    1.077616    1.019812
   19.000000    1.092180    1.124234    1.054701
   19.500000    1.037841    1.056740    1.085925
   20.000000    1.187171    1.190198    1.219009
   20.500000    1.233190    1.184405    1.290379
   21.000000    1.271512    1.354026    1.392809
   21.500000    1.186608    1.247496    1.244056
   22.000000    1.190617    1.301820    1.288503
   22.500000    0.978913    1.044506    0.968110
   23.000000    0.886002    0.905764    0.927110
   23.500000    0.769924    0.787264    0.825573
```

Every transition under 30 eV was moved up by the 1.223 eV that brings the gap to HSE06's, with its dipole kept, and ε₁ was found again. That takes the mean static permittivity from 2.66 to 2.47, with principal values from 2.43 to 2.49.

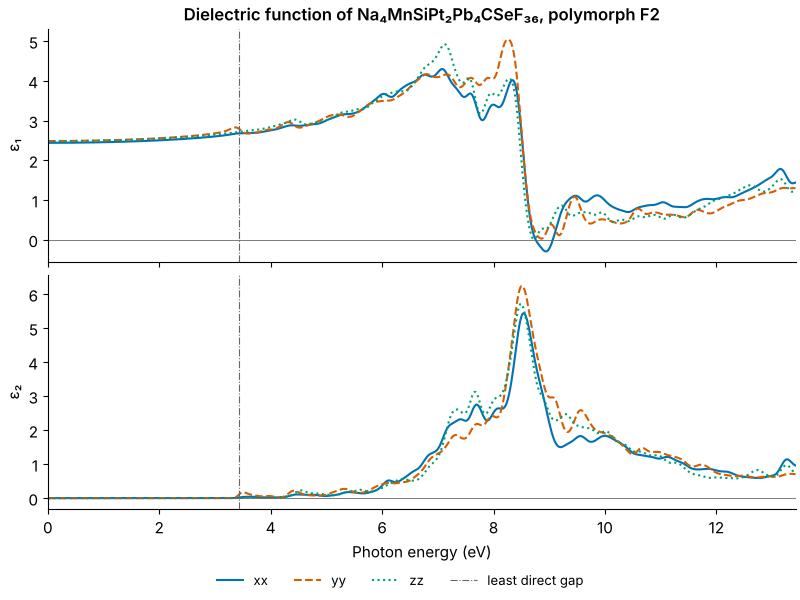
The real (top) and imaginary (bottom) diagonal parts of the dielectric tensor from independent transitions in r²SCAN+rVV10+U, moved up by 1.22 eV to HSE06's gap, smoothed by 0.05 eV.

The table gives the tensor that results, in the axes above, each value as a mean over 0.02 eV. The complex index is n + ik = √ε, the absorption coefficient is α = 4πk/λ, and the reflectance face on is |(√ε − 1)/(√ε + 1)|². In the table n, k and α are those of the mean of the tensor's diagonal, and R is the mean over its three principal polarisations.

| Energy (eV) | ε₁ xx | ε₁ yy | ε₁ zz | ε₁ xy | ε₁ xz | ε₁ yz | ε₂ xx | ε₂ yy | ε₂ zz | ε₂ xy | ε₂ xz | ε₂ yz | n | k | α (1/µm) | R (%) |
| --- | --- | --- | --- | --- | --- | --- | --- | --- | --- | --- | --- | --- | --- | --- | --- | --- |
| 0.0 | 2.44 | 2.48 | 2.48 | 0.00 | -0.03 | 0.01 | 0.00 | 0.00 | 0.00 | 0.00 | 0.00 | 0.00 | 1.571 | 0.000 | 0.00 | 4.9 |
| 0.5 | 2.44 | 2.49 | 2.48 | 0.00 | -0.03 | 0.01 | 0.00 | 0.00 | 0.00 | 0.00 | 0.00 | 0.00 | 1.572 | 0.000 | 0.00 | 4.9 |
| 1.0 | 2.45 | 2.50 | 2.49 | 0.00 | -0.03 | 0.00 | 0.00 | 0.00 | 0.00 | 0.00 | 0.00 | 0.00 | 1.576 | 0.000 | 0.00 | 5.0 |
| 1.5 | 2.47 | 2.52 | 2.51 | 0.00 | -0.03 | 0.00 | 0.00 | 0.00 | 0.00 | 0.00 | 0.00 | 0.00 | 1.582 | 0.000 | 0.00 | 5.1 |
| 2.0 | 2.50 | 2.55 | 2.54 | 0.00 | -0.03 | 0.00 | 0.00 | 0.00 | 0.00 | 0.00 | 0.00 | 0.00 | 1.592 | 0.000 | 0.00 | 5.2 |
| 2.5 | 2.54 | 2.60 | 2.59 | 0.00 | -0.03 | 0.00 | 0.00 | 0.00 | 0.00 | 0.00 | 0.00 | 0.00 | 1.605 | 0.000 | 0.00 | 5.4 |
| 2.6 | 2.55 | 2.61 | 2.60 | 0.00 | -0.03 | 0.00 | 0.00 | 0.00 | 0.00 | 0.00 | 0.00 | 0.00 | 1.608 | 0.000 | 0.00 | 5.4 |
| 2.7 | 2.56 | 2.63 | 2.61 | 0.00 | -0.03 | 0.00 | 0.00 | 0.00 | 0.00 | 0.00 | 0.00 | 0.00 | 1.612 | 0.000 | 0.00 | 5.5 |
| 2.8 | 2.57 | 2.64 | 2.62 | 0.00 | -0.03 | 0.00 | 0.00 | 0.00 | 0.00 | 0.00 | 0.00 | 0.00 | 1.616 | 0.000 | 0.00 | 5.5 |
| 2.9 | 2.59 | 2.66 | 2.63 | 0.00 | -0.03 | 0.00 | 0.00 | 0.00 | 0.00 | 0.00 | 0.00 | 0.00 | 1.620 | 0.000 | 0.00 | 5.6 |
| 3.0 | 2.60 | 2.68 | 2.64 | 0.00 | -0.03 | 0.00 | 0.00 | 0.00 | 0.00 | 0.00 | 0.00 | 0.00 | 1.625 | 0.000 | 0.00 | 5.7 |
| 3.1 | 2.61 | 2.70 | 2.66 | 0.00 | -0.03 | 0.00 | 0.00 | 0.00 | 0.00 | 0.00 | 0.00 | 0.00 | 1.630 | 0.000 | 0.00 | 5.7 |
| 3.2 | 2.63 | 2.74 | 2.67 | 0.00 | -0.03 | -0.01 | 0.00 | 0.00 | 0.00 | 0.00 | 0.00 | 0.00 | 1.637 | 0.000 | 0.00 | 5.8 |
| 3.3 | 2.66 | 2.80 | 2.69 | 0.00 | -0.03 | -0.01 | 0.00 | 0.00 | 0.00 | 0.00 | 0.00 | 0.00 | 1.648 | 0.000 | 0.00 | 6.0 |
| 3.4 | 2.68 | 2.84 | 2.71 | -0.01 | -0.02 | -0.01 | 0.00 | 0.00 | 0.00 | 0.00 | 0.00 | 0.00 | 1.656 | 0.000 | 0.00 | 6.1 |
| 3.5 | 2.68 | 2.70 | 2.73 | 0.00 | -0.03 | -0.01 | 0.04 | 0.21 | 0.01 | -0.01 | 0.01 | -0.01 | 1.644 | 0.025 | 0.90 | 6.0 |
| 3.6 | 2.68 | 2.67 | 2.75 | -0.01 | -0.04 | -0.01 | 0.04 | 0.11 | 0.01 | -0.02 | 0.01 | -0.01 | 1.643 | 0.016 | 0.60 | 5.9 |
| 3.7 | 2.69 | 2.69 | 2.76 | 0.01 | -0.04 | -0.01 | 0.04 | 0.09 | 0.02 | -0.02 | 0.01 | -0.01 | 1.647 | 0.015 | 0.55 | 6.0 |
| 3.8 | 2.70 | 2.71 | 2.77 | 0.01 | -0.05 | 0.00 | 0.02 | 0.05 | 0.02 | -0.01 | 0.01 | -0.01 | 1.652 | 0.009 | 0.36 | 6.0 |
| 3.9 | 2.73 | 2.77 | 2.80 | 0.01 | -0.05 | -0.01 | 0.02 | 0.05 | 0.01 | -0.01 | 0.01 | -0.01 | 1.663 | 0.008 | 0.31 | 6.2 |
| 4.0 | 2.75 | 2.77 | 2.83 | 0.02 | -0.05 | 0.00 | 0.02 | 0.07 | 0.01 | -0.01 | 0.00 | -0.01 | 1.669 | 0.010 | 0.40 | 6.3 |
| 4.1 | 2.78 | 2.80 | 2.88 | 0.02 | -0.06 | -0.01 | 0.02 | 0.03 | 0.01 | 0.00 | 0.00 | 0.00 | 1.678 | 0.005 | 0.23 | 6.4 |
| 4.2 | 2.82 | 2.88 | 2.92 | 0.01 | -0.05 | -0.02 | 0.02 | 0.02 | 0.04 | 0.00 | -0.01 | 0.00 | 1.695 | 0.007 | 0.30 | 6.6 |
| 4.3 | 2.87 | 2.98 | 2.96 | 0.01 | -0.05 | -0.05 | 0.04 | 0.10 | 0.04 | 0.00 | -0.01 | -0.01 | 1.713 | 0.018 | 0.79 | 6.9 |
| 4.4 | 2.88 | 2.91 | 3.03 | 0.00 | -0.06 | -0.05 | 0.10 | 0.25 | 0.10 | 0.01 | -0.01 | -0.05 | 1.716 | 0.044 | 1.96 | 7.0 |
| 4.5 | 2.86 | 2.80 | 3.00 | -0.01 | -0.04 | -0.02 | 0.11 | 0.17 | 0.23 | 0.00 | -0.03 | -0.07 | 1.701 | 0.050 | 2.29 | 6.8 |
| 4.6 | 2.88 | 2.85 | 2.90 | 0.00 | -0.04 | 0.01 | 0.10 | 0.10 | 0.22 | -0.02 | -0.01 | -0.07 | 1.695 | 0.041 | 1.92 | 6.7 |
| 4.7 | 2.90 | 2.90 | 2.91 | 0.01 | -0.05 | 0.02 | 0.10 | 0.08 | 0.14 | -0.01 | -0.01 | -0.04 | 1.704 | 0.031 | 1.49 | 6.8 |
| 4.8 | 2.91 | 2.95 | 2.95 | 0.02 | -0.04 | 0.00 | 0.10 | 0.08 | 0.14 | -0.01 | -0.01 | -0.04 | 1.714 | 0.031 | 1.50 | 6.9 |
| 4.9 | 2.93 | 3.01 | 2.97 | 0.02 | -0.05 | 0.00 | 0.07 | 0.07 | 0.13 | 0.00 | 0.00 | -0.05 | 1.724 | 0.026 | 1.27 | 7.1 |
| 5.0 | 3.00 | 3.09 | 3.01 | 0.01 | -0.06 | 0.01 | 0.06 | 0.10 | 0.10 | 0.01 | -0.02 | -0.06 | 1.742 | 0.025 | 1.25 | 7.3 |
| 5.1 | 3.06 | 3.14 | 3.06 | 0.00 | -0.03 | 0.02 | 0.08 | 0.16 | 0.08 | 0.01 | -0.03 | -0.05 | 1.757 | 0.031 | 1.61 | 7.6 |
| 5.2 | 3.12 | 3.16 | 3.15 | -0.02 | -0.02 | 0.01 | 0.10 | 0.22 | 0.09 | -0.01 | 0.01 | -0.05 | 1.773 | 0.038 | 2.01 | 7.8 |
| 5.3 | 3.16 | 3.14 | 3.22 | 0.00 | -0.06 | 0.02 | 0.16 | 0.28 | 0.16 | -0.03 | 0.03 | -0.08 | 1.783 | 0.056 | 3.00 | 8.0 |
| 5.4 | 3.16 | 3.08 | 3.22 | 0.03 | -0.08 | 0.06 | 0.18 | 0.25 | 0.20 | -0.02 | -0.02 | -0.07 | 1.776 | 0.059 | 3.22 | 7.9 |
| 5.5 | 3.18 | 3.13 | 3.27 | 0.02 | -0.04 | 0.05 | 0.17 | 0.17 | 0.19 | 0.00 | -0.02 | -0.03 | 1.788 | 0.049 | 2.75 | 8.0 |
| 5.6 | 3.24 | 3.24 | 3.29 | 0.00 | -0.04 | 0.02 | 0.14 | 0.14 | 0.26 | 0.00 | 0.01 | -0.04 | 1.805 | 0.051 | 2.88 | 8.3 |
| 5.7 | 3.34 | 3.35 | 3.28 | 0.00 | -0.06 | 0.02 | 0.14 | 0.18 | 0.20 | -0.03 | 0.03 | -0.05 | 1.824 | 0.047 | 2.74 | 8.5 |
| 5.8 | 3.45 | 3.44 | 3.42 | 0.02 | -0.09 | 0.01 | 0.18 | 0.26 | 0.18 | -0.05 | 0.05 | -0.07 | 1.854 | 0.055 | 3.26 | 9.0 |
| 5.9 | 3.55 | 3.48 | 3.51 | 0.06 | -0.15 | 0.03 | 0.23 | 0.35 | 0.24 | -0.06 | 0.04 | -0.12 | 1.876 | 0.073 | 4.34 | 9.3 |
| 6.0 | 3.69 | 3.50 | 3.61 | 0.12 | -0.21 | 0.09 | 0.36 | 0.40 | 0.29 | -0.01 | -0.04 | -0.12 | 1.900 | 0.092 | 5.61 | 9.7 |
| 6.1 | 3.63 | 3.50 | 3.68 | 0.09 | -0.14 | 0.14 | 0.56 | 0.46 | 0.40 | 0.09 | -0.15 | -0.12 | 1.902 | 0.124 | 7.65 | 9.8 |
| 6.2 | 3.58 | 3.52 | 3.71 | -0.02 | -0.07 | 0.22 | 0.47 | 0.43 | 0.47 | 0.09 | -0.09 | -0.06 | 1.902 | 0.119 | 7.50 | 9.8 |
| 6.3 | 3.76 | 3.62 | 3.75 | -0.07 | -0.11 | 0.23 | 0.48 | 0.45 | 0.55 | 0.01 | -0.10 | 0.08 | 1.930 | 0.127 | 8.14 | 10.2 |
| 6.4 | 3.85 | 3.69 | 3.72 | -0.02 | -0.04 | 0.11 | 0.59 | 0.47 | 0.57 | -0.05 | -0.15 | 0.18 | 1.943 | 0.140 | 9.10 | 10.5 |
| 6.5 | 3.94 | 3.85 | 3.81 | 0.02 | 0.01 | -0.02 | 0.72 | 0.50 | 0.51 | -0.03 | -0.08 | 0.13 | 1.972 | 0.147 | 9.67 | 10.9 |
| 6.6 | 3.98 | 3.98 | 3.98 | 0.02 | -0.04 | -0.05 | 0.82 | 0.64 | 0.52 | -0.04 | -0.04 | 0.03 | 2.001 | 0.165 | 11.02 | 11.4 |
| 6.7 | 4.14 | 4.09 | 4.22 | 0.02 | -0.07 | -0.02 | 0.94 | 0.76 | 0.60 | -0.07 | -0.05 | -0.01 | 2.046 | 0.187 | 12.72 | 12.1 |
| 6.8 | 4.16 | 4.19 | 4.40 | 0.11 | -0.09 | 0.01 | 1.23 | 1.02 | 0.85 | -0.10 | -0.07 | -0.01 | 2.076 | 0.249 | 17.14 | 12.8 |
| 6.9 | 4.08 | 4.11 | 4.46 | 0.16 | -0.09 | -0.02 | 1.34 | 1.22 | 1.02 | 0.01 | -0.13 | 0.02 | 2.074 | 0.287 | 20.07 | 13.0 |
| 7.0 | 4.21 | 4.08 | 4.66 | 0.13 | -0.01 | -0.03 | 1.40 | 1.30 | 1.17 | 0.04 | -0.14 | -0.03 | 2.100 | 0.306 | 21.74 | 13.4 |
| 7.1 | 4.35 | 4.14 | 4.96 | 0.14 | -0.03 | -0.06 | 1.81 | 1.41 | 1.59 | 0.11 | -0.09 | -0.03 | 2.151 | 0.373 | 26.83 | 14.5 |
| 7.2 | 4.05 | 4.18 | 4.83 | 0.06 | -0.01 | -0.10 | 2.16 | 1.65 | 2.33 | 0.17 | -0.15 | -0.14 | 2.140 | 0.478 | 34.91 | 15.1 |
| 7.3 | 3.86 | 3.97 | 4.30 | -0.02 | 0.04 | -0.01 | 2.21 | 1.90 | 2.63 | 0.16 | -0.07 | -0.30 | 2.082 | 0.540 | 39.94 | 14.9 |
| 7.4 | 3.68 | 3.80 | 3.93 | -0.07 | -0.03 | 0.26 | 2.36 | 1.78 | 2.58 | 0.15 | -0.05 | -0.33 | 2.027 | 0.553 | 41.46 | 14.5 |
| 7.5 | 3.55 | 3.96 | 3.99 | -0.18 | -0.06 | 0.46 | 2.22 | 1.73 | 2.41 | 0.09 | -0.09 | -0.12 | 2.026 | 0.523 | 39.74 | 14.1 |
| 7.6 | 3.77 | 4.14 | 4.13 | -0.20 | -0.02 | 0.41 | 2.48 | 1.99 | 2.97 | -0.09 | -0.09 | 0.22 | 2.089 | 0.593 | 45.70 | 15.5 |
| 7.7 | 3.29 | 3.90 | 3.27 | -0.07 | -0.09 | 0.11 | 2.86 | 2.24 | 3.20 | -0.20 | -0.10 | 0.30 | 1.992 | 0.694 | 54.15 | 15.7 |
| 7.8 | 2.91 | 3.91 | 3.13 | 0.06 | -0.01 | 0.01 | 2.46 | 2.09 | 2.48 | -0.19 | -0.20 | 0.19 | 1.921 | 0.610 | 48.20 | 13.9 |
| 7.9 | 3.26 | 4.13 | 3.67 | 0.14 | 0.05 | -0.10 | 2.20 | 2.32 | 2.49 | -0.18 | -0.10 | 0.19 | 2.006 | 0.583 | 46.65 | 14.5 |
| 8.0 | 3.45 | 3.98 | 3.67 | 0.30 | -0.04 | -0.24 | 2.55 | 2.45 | 2.94 | -0.08 | -0.11 | -0.07 | 2.031 | 0.651 | 52.80 | 15.5 |
| 8.1 | 3.28 | 4.39 | 3.60 | 0.24 | 0.05 | -0.05 | 2.67 | 2.31 | 2.95 | 0.16 | -0.09 | -0.30 | 2.044 | 0.647 | 53.12 | 15.7 |
| 8.2 | 3.53 | 5.04 | 3.94 | 0.03 | -0.19 | 0.24 | 2.59 | 3.05 | 3.20 | 0.15 | -0.05 | -0.33 | 2.154 | 0.684 | 56.83 | 17.3 |
| 8.3 | 4.02 | 5.06 | 4.12 | -0.08 | -0.15 | 0.40 | 3.15 | 4.16 | 4.02 | -0.06 | -0.54 | -0.08 | 2.259 | 0.836 | 70.33 | 20.1 |
| 8.4 | 4.01 | 4.51 | 3.67 | 0.34 | 0.66 | 0.33 | 4.37 | 5.58 | 5.23 | -0.36 | -0.48 | -0.03 | 2.297 | 1.101 | 93.75 | 24.2 |
| 8.5 | 2.75 | 2.75 | 1.94 | 0.81 | 0.50 | 0.61 | 5.52 | 6.41 | 5.91 | 0.30 | 0.57 | 0.10 | 2.112 | 1.408 | 121.32 | 27.8 |
| 8.6 | 1.09 | 1.09 | 0.58 | 0.17 | -0.49 | 0.36 | 5.34 | 5.90 | 5.13 | 0.85 | 0.36 | 0.62 | 1.797 | 1.519 | 132.44 | 29.1 |
| 8.7 | 0.13 | 0.29 | -0.09 | -0.31 | -0.40 | -0.07 | 4.40 | 4.84 | 4.06 | 0.55 | -0.42 | 0.53 | 1.508 | 1.471 | 129.67 | 28.6 |
| 8.8 | -0.10 | 0.06 | 0.18 | -0.40 | 0.08 | -0.27 | 3.57 | 4.06 | 3.13 | 0.20 | -0.52 | 0.38 | 1.347 | 1.330 | 118.66 | 25.7 |
| 8.9 | -0.30 | -0.01 | 0.29 | -0.19 | 0.35 | -0.39 | 2.97 | 3.31 | 2.98 | 0.01 | -0.40 | 0.08 | 1.242 | 1.244 | 112.20 | 24.5 |
| 9.0 | -0.28 | 0.42 | 0.30 | -0.14 | 0.50 | -0.27 | 2.18 | 2.88 | 2.45 | 0.08 | -0.09 | -0.15 | 1.151 | 1.087 | 99.13 | 21.6 |
| 9.1 | 0.16 | 0.29 | 0.68 | -0.14 | 0.33 | -0.12 | 1.62 | 3.04 | 2.26 | 0.04 | 0.10 | -0.34 | 1.164 | 0.990 | 91.30 | 18.2 |
| 9.2 | 0.67 | 0.03 | 0.90 | -0.10 | 0.27 | 0.19 | 1.46 | 2.38 | 2.33 | 0.03 | 0.11 | -0.37 | 1.152 | 0.893 | 83.29 | 15.2 |
| 9.3 | 0.95 | 0.53 | 0.77 | -0.07 | 0.20 | 0.40 | 1.58 | 1.89 | 2.54 | 0.04 | 0.20 | -0.24 | 1.201 | 0.833 | 78.52 | 13.3 |
| 9.4 | 1.07 | 1.06 | 0.55 | -0.05 | 0.09 | 0.58 | 1.65 | 2.02 | 2.28 | 0.08 | 0.20 | 0.02 | 1.239 | 0.800 | 76.26 | 13.1 |
| 9.5 | 1.13 | 1.09 | 0.67 | -0.15 | 0.02 | 0.45 | 1.80 | 2.54 | 2.13 | 0.11 | 0.16 | 0.37 | 1.289 | 0.836 | 80.49 | 13.7 |
| 9.6 | 0.96 | 0.60 | 0.68 | -0.19 | 0.00 | 0.13 | 1.84 | 2.60 | 2.08 | -0.02 | 0.08 | 0.40 | 1.233 | 0.880 | 85.65 | 14.4 |
| 9.7 | 0.97 | 0.39 | 0.70 | -0.10 | 0.08 | 0.09 | 1.66 | 2.30 | 2.07 | -0.07 | 0.08 | 0.22 | 1.185 | 0.847 | 83.26 | 13.7 |
| 9.8 | 1.11 | 0.43 | 0.61 | -0.04 | 0.04 | 0.15 | 1.66 | 2.03 | 2.00 | -0.08 | 0.17 | 0.23 | 1.169 | 0.809 | 80.40 | 13.0 |
| 9.9 | 1.12 | 0.52 | 0.68 | 0.05 | -0.03 | 0.17 | 1.78 | 1.95 | 1.87 | -0.05 | 0.17 | 0.24 | 1.183 | 0.790 | 79.27 | 12.5 |
| 10.0 | 0.98 | 0.51 | 0.67 | 0.08 | -0.09 | 0.20 | 1.85 | 1.91 | 2.00 | 0.06 | 0.15 | 0.39 | 1.177 | 0.816 | 82.68 | 13.2 |
| 10.1 | 0.85 | 0.47 | 0.43 | 0.03 | -0.13 | 0.03 | 1.78 | 1.84 | 1.88 | 0.12 | 0.08 | 0.48 | 1.120 | 0.818 | 83.78 | 13.4 |
| 10.2 | 0.78 | 0.41 | 0.46 | -0.03 | -0.10 | -0.11 | 1.69 | 1.74 | 1.65 | 0.18 | 0.05 | 0.44 | 1.080 | 0.785 | 81.12 | 12.6 |
| 10.3 | 0.74 | 0.40 | 0.53 | -0.12 | -0.12 | -0.18 | 1.59 | 1.57 | 1.61 | 0.18 | 0.08 | 0.38 | 1.059 | 0.752 | 78.46 | 11.9 |
| 10.4 | 0.68 | 0.44 | 0.45 | -0.19 | -0.22 | -0.29 | 1.48 | 1.40 | 1.54 | 0.12 | 0.04 | 0.32 | 1.022 | 0.722 | 76.06 | 11.7 |
| 10.5 | 0.73 | 0.66 | 0.51 | -0.19 | -0.23 | -0.27 | 1.31 | 1.24 | 1.36 | 0.05 | -0.13 | 0.11 | 1.020 | 0.639 | 67.95 | 9.9 |
| 10.6 | 0.82 | 0.84 | 0.61 | -0.15 | -0.06 | -0.13 | 1.28 | 1.44 | 1.38 | 0.02 | -0.22 | 0.14 | 1.076 | 0.634 | 68.11 | 8.7 |
| 10.7 | 0.84 | 0.64 | 0.55 | -0.16 | 0.06 | -0.20 | 1.24 | 1.49 | 1.34 | 0.07 | -0.10 | 0.18 | 1.048 | 0.649 | 70.33 | 9.4 |
| 10.8 | 0.88 | 0.66 | 0.60 | -0.24 | 0.00 | -0.20 | 1.23 | 1.34 | 1.25 | 0.04 | 0.01 | 0.12 | 1.042 | 0.611 | 66.87 | 8.7 |
| 10.9 | 0.87 | 0.70 | 0.64 | -0.28 | -0.10 | -0.20 | 1.18 | 1.36 | 1.26 | -0.04 | -0.03 | 0.13 | 1.048 | 0.604 | 66.77 | 8.6 |
| 11.0 | 0.95 | 0.65 | 0.55 | -0.26 | -0.08 | -0.25 | 1.15 | 1.36 | 1.26 | -0.15 | -0.12 | 0.09 | 1.039 | 0.604 | 67.31 | 8.7 |
| 11.1 | 0.93 | 0.62 | 0.52 | -0.16 | -0.03 | -0.25 | 1.23 | 1.27 | 1.07 | -0.21 | -0.13 | 0.01 | 1.017 | 0.586 | 65.94 | 8.4 |
| 11.2 | 0.83 | 0.63 | 0.64 | -0.10 | -0.01 | -0.16 | 1.18 | 1.24 | 1.03 | -0.19 | -0.12 | -0.06 | 1.011 | 0.568 | 64.44 | 7.5 |
| 11.3 | 0.83 | 0.61 | 0.60 | -0.07 | 0.01 | -0.09 | 1.09 | 1.19 | 1.05 | -0.20 | -0.13 | 0.01 | 0.995 | 0.558 | 63.88 | 7.3 |
| 11.4 | 0.82 | 0.56 | 0.53 | 0.01 | 0.04 | -0.13 | 1.03 | 1.13 | 0.92 | -0.19 | -0.11 | 0.04 | 0.961 | 0.535 | 61.82 | 7.0 |
| 11.5 | 0.82 | 0.58 | 0.60 | 0.02 | 0.04 | -0.15 | 0.91 | 0.95 | 0.77 | -0.12 | -0.08 | 0.02 | 0.942 | 0.467 | 54.45 | 5.6 |
| 11.6 | 0.93 | 0.74 | 0.71 | 0.01 | 0.01 | -0.14 | 0.84 | 0.91 | 0.69 | -0.14 | -0.09 | -0.01 | 0.981 | 0.416 | 48.89 | 4.3 |
| 11.7 | 0.99 | 0.76 | 0.79 | 0.06 | 0.04 | -0.11 | 0.84 | 0.99 | 0.67 | -0.12 | -0.10 | -0.03 | 1.009 | 0.415 | 49.16 | 4.2 |
| 11.8 | 1.03 | 0.68 | 0.83 | 0.07 | 0.05 | -0.09 | 0.86 | 0.97 | 0.62 | -0.06 | -0.09 | -0.02 | 1.006 | 0.404 | 48.36 | 4.1 |
| 11.9 | 1.02 | 0.65 | 0.95 | 0.04 | 0.06 | -0.08 | 0.86 | 0.85 | 0.59 | -0.05 | -0.10 | -0.01 | 1.008 | 0.380 | 45.87 | 3.8 |
| 12.0 | 1.02 | 0.72 | 1.00 | 0.05 | 0.08 | -0.09 | 0.81 | 0.74 | 0.62 | -0.03 | -0.10 | 0.01 | 1.019 | 0.353 | 42.99 | 3.2 |
| 12.1 | 1.07 | 0.80 | 1.04 | 0.02 | 0.09 | -0.09 | 0.78 | 0.70 | 0.59 | -0.03 | -0.08 | 0.00 | 1.040 | 0.332 | 40.68 | 2.8 |
| 12.2 | 1.07 | 0.86 | 1.10 | 0.03 | 0.09 | -0.10 | 0.78 | 0.67 | 0.60 | -0.03 | -0.07 | 0.02 | 1.056 | 0.324 | 40.05 | 2.7 |
| 12.3 | 1.06 | 0.92 | 1.15 | 0.01 | 0.10 | -0.13 | 0.72 | 0.64 | 0.58 | -0.01 | -0.06 | 0.01 | 1.066 | 0.302 | 37.68 | 2.4 |
| 12.4 | 1.13 | 0.99 | 1.24 | 0.00 | 0.09 | -0.13 | 0.65 | 0.65 | 0.58 | -0.02 | -0.05 | -0.02 | 1.097 | 0.286 | 35.96 | 2.2 |
| 12.5 | 1.20 | 1.00 | 1.32 | 0.01 | 0.10 | -0.14 | 0.63 | 0.66 | 0.62 | -0.02 | -0.06 | -0.04 | 1.119 | 0.284 | 36.03 | 2.3 |
| 12.6 | 1.26 | 1.03 | 1.38 | 0.03 | 0.12 | -0.13 | 0.61 | 0.62 | 0.72 | 0.00 | -0.04 | -0.08 | 1.143 | 0.284 | 36.27 | 2.3 |
| 12.7 | 1.33 | 1.09 | 1.33 | -0.01 | 0.12 | -0.10 | 0.59 | 0.60 | 0.83 | 0.04 | -0.04 | -0.11 | 1.156 | 0.293 | 37.73 | 2.4 |
| 12.8 | 1.42 | 1.16 | 1.20 | -0.07 | 0.15 | -0.05 | 0.59 | 0.61 | 0.81 | 0.02 | -0.04 | -0.11 | 1.158 | 0.289 | 37.46 | 2.4 |
| 12.9 | 1.51 | 1.18 | 1.22 | -0.08 | 0.15 | -0.02 | 0.63 | 0.65 | 0.68 | -0.04 | -0.01 | -0.09 | 1.176 | 0.277 | 36.23 | 2.4 |
| 13.0 | 1.58 | 1.19 | 1.33 | -0.05 | 0.16 | -0.03 | 0.66 | 0.63 | 0.62 | -0.07 | -0.03 | -0.06 | 1.198 | 0.265 | 34.98 | 2.3 |
| 13.1 | 1.76 | 1.26 | 1.51 | -0.03 | 0.30 | -0.03 | 0.73 | 0.62 | 0.67 | -0.06 | 0.01 | -0.06 | 1.258 | 0.267 | 35.41 | 2.8 |
| 13.2 | 1.78 | 1.31 | 1.53 | -0.07 | 0.27 | -0.04 | 1.09 | 0.68 | 0.95 | -0.06 | 0.30 | -0.06 | 1.290 | 0.351 | 46.97 | 3.9 |
| 13.3 | 1.44 | 1.29 | 1.23 | -0.06 | -0.06 | -0.01 | 1.16 | 0.72 | 0.98 | -0.14 | 0.31 | -0.10 | 1.214 | 0.392 | 52.86 | 4.1 |
| 13.4 | 1.43 | 1.30 | 1.21 | 0.00 | -0.11 | 0.04 | 0.94 | 0.71 | 0.70 | -0.16 | 0.07 | -0.08 | 1.191 | 0.329 | 44.69 | 3.0 |
| 13.5 | 1.55 | 1.33 | 1.43 | 0.05 | 0.02 | 0.05 | 1.04 | 0.71 | 0.66 | -0.17 | 0.02 | -0.03 | 1.242 | 0.323 | 44.16 | 3.2 |
| 14.0 | 1.40 | 1.37 | 1.51 | 0.14 | -0.19 | -0.06 | 1.12 | 0.78 | 0.94 | -0.01 | 0.14 | -0.05 | 1.253 | 0.377 | 53.53 | 4.2 |
| 14.5 | 1.19 | 1.45 | 1.32 | 0.02 | -0.03 | 0.10 | 1.15 | 0.99 | 1.06 | 0.02 | -0.05 | 0.03 | 1.228 | 0.434 | 63.80 | 4.7 |
| 15.0 | 1.24 | 1.42 | 1.38 | 0.02 | -0.03 | -0.05 | 0.95 | 0.93 | 0.96 | 0.02 | -0.02 | 0.04 | 1.223 | 0.387 | 58.77 | 3.9 |
| 15.5 | 1.31 | 1.28 | 1.33 | -0.05 | 0.05 | 0.00 | 0.88 | 0.95 | 0.99 | 0.03 | -0.07 | 0.06 | 1.207 | 0.390 | 61.32 | 3.9 |
| 16.0 | 1.36 | 1.31 | 1.31 | -0.03 | 0.02 | -0.08 | 0.92 | 0.90 | 0.96 | 0.01 | 0.03 | 0.00 | 1.214 | 0.381 | 61.84 | 3.8 |
| 16.5 | 1.38 | 1.30 | 1.33 | 0.00 | -0.03 | -0.07 | 1.09 | 0.92 | 1.01 | -0.05 | 0.02 | -0.04 | 1.227 | 0.411 | 68.77 | 4.3 |
| 17.0 | 1.34 | 1.40 | 1.36 | 0.04 | 0.01 | 0.00 | 1.18 | 0.95 | 1.02 | -0.03 | -0.04 | -0.03 | 1.243 | 0.423 | 72.81 | 4.6 |
| 17.5 | 1.20 | 1.32 | 1.26 | -0.02 | 0.01 | 0.01 | 1.12 | 1.13 | 1.17 | 0.04 | -0.01 | 0.08 | 1.217 | 0.468 | 83.05 | 5.2 |
| 18.0 | 1.19 | 1.29 | 1.22 | -0.03 | 0.00 | -0.05 | 1.12 | 1.17 | 1.17 | -0.02 | 0.03 | 0.04 | 1.207 | 0.477 | 87.07 | 5.3 |
| 18.5 | 1.10 | 1.17 | 1.17 | 0.03 | 0.02 | -0.08 | 1.23 | 1.16 | 1.17 | -0.07 | 0.04 | -0.06 | 1.183 | 0.502 | 94.12 | 5.7 |
| 19.0 | 1.07 | 1.05 | 1.13 | 0.07 | -0.02 | -0.03 | 1.17 | 1.15 | 1.18 | -0.05 | -0.01 | -0.02 | 1.156 | 0.504 | 97.01 | 5.7 |
| 19.5 | 0.99 | 1.05 | 1.02 | 0.04 | 0.00 | 0.00 | 1.09 | 1.06 | 1.03 | -0.02 | 0.01 | 0.00 | 1.116 | 0.475 | 93.92 | 5.1 |
| 20.0 | 0.98 | 1.06 | 1.06 | 0.02 | 0.02 | -0.02 | 1.12 | 1.06 | 1.11 | 0.03 | 0.02 | 0.02 | 1.128 | 0.486 | 98.59 | 5.3 |
| 20.5 | 0.94 | 1.00 | 1.04 | 0.01 | 0.00 | -0.07 | 1.02 | 1.07 | 1.11 | 0.02 | 0.01 | -0.03 | 1.107 | 0.482 | 100.24 | 5.2 |
| 21.0 | 1.09 | 1.09 | 1.10 | -0.08 | 0.07 | -0.11 | 1.10 | 1.08 | 1.16 | -0.05 | 0.06 | -0.07 | 1.153 | 0.483 | 102.84 | 5.3 |
| 21.5 | 0.94 | 0.99 | 1.01 | 0.08 | -0.10 | 0.00 | 1.16 | 1.16 | 1.13 | 0.00 | -0.04 | -0.02 | 1.116 | 0.515 | 112.15 | 5.9 |
| 22.0 | 0.80 | 0.90 | 0.79 | 0.03 | 0.02 | -0.02 | 1.24 | 1.37 | 1.37 | 0.04 | -0.09 | 0.03 | 1.095 | 0.606 | 135.23 | 7.9 |
| 22.5 | 0.71 | 0.68 | 0.60 | 0.02 | 0.00 | 0.01 | 1.25 | 1.37 | 1.28 | 0.05 | -0.03 | -0.09 | 1.030 | 0.631 | 143.94 | 8.8 |
| 23.0 | 0.51 | 0.60 | 0.56 | 0.00 | -0.01 | 0.00 | 1.17 | 1.24 | 1.22 | -0.01 | 0.01 | -0.03 | 0.973 | 0.622 | 145.02 | 9.1 |
| 23.5 | 0.43 | 0.35 | 0.34 | 0.01 | 0.03 | 0.05 | 1.03 | 1.11 | 1.06 | 0.04 | -0.06 | -0.05 | 0.866 | 0.615 | 146.54 | 10.3 |
| 24.0 | 0.43 | 0.39 | 0.42 | -0.01 | 0.02 | 0.03 | 0.96 | 0.95 | 0.93 | 0.00 | -0.02 | 0.00 | 0.850 | 0.556 | 135.28 | 8.9 |
| 24.5 | 0.42 | 0.40 | 0.42 | -0.01 | 0.02 | 0.05 | 0.80 | 0.81 | 0.84 | 0.01 | 0.01 | 0.00 | 0.817 | 0.502 | 124.64 | 8.1 |
| 25.0 | 0.45 | 0.43 | 0.40 | 0.00 | 0.02 | 0.03 | 0.76 | 0.75 | 0.78 | 0.03 | 0.01 | 0.02 | 0.806 | 0.472 | 119.72 | 7.5 |

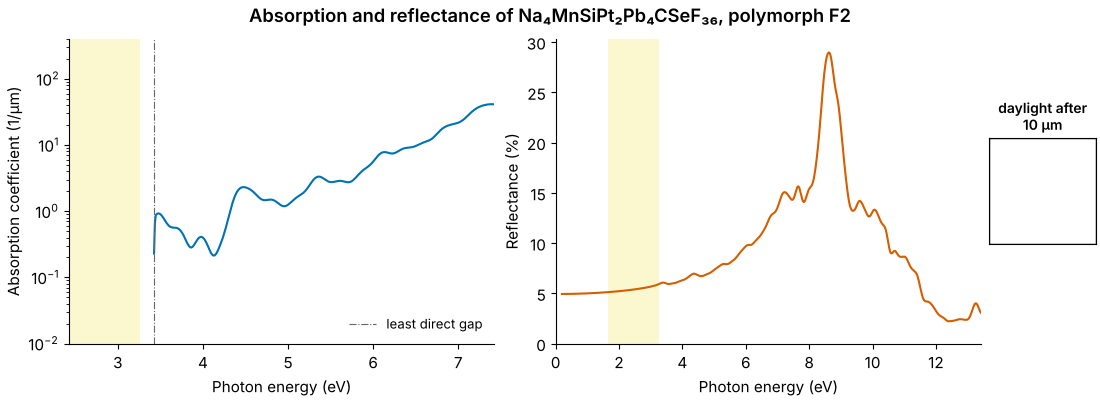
The absorption coefficient of the mean permittivity (left), and the reflectance face on as a mean over polarisations, smoothed by 0.05 eV (middle), moved up by 1.22 eV to HSE06's gap. Yellow marks the visible range. The square is the colour of daylight after 10 µm of the crystal, with no loss to reflection.

Daylight that has passed 10 µm of the crystal has the CIELAB coordinates L* 100, a* 0, b* 0, which is colourless. With no shift it has L* 73, a* 60, b* 57, which is red. Daylight and the eye are the CIE's standards, D65 and the observer of 1931. Excitons, which are left out, absorb below the gap, and so could colour it.

These are the most prominent peaks of the mean ε₂ between bands below 13 eV, after smoothing by 0.1 eV. The shares are those of the transitions within 0.25 eV of each, by the shells on which they start and end.

| Energy (eV) | ε₂ | Largest shares |
| --- | --- | --- |
| 8.52 | 5.41 | F p → Pt d 26%, F p → F p 23% and F p → Pb p 13% |

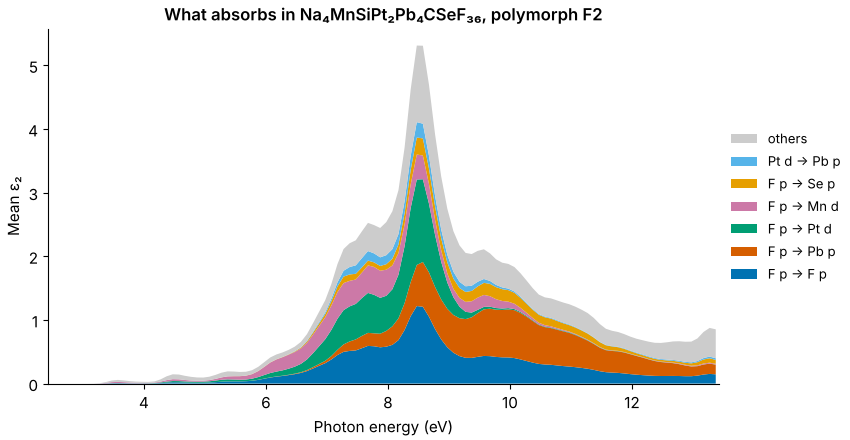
The mean ε₂, moved up by 1.22 eV to HSE06's gap, smoothed by 0.1 eV and split by the shells on which its transitions start and end. The shares are those at the coarser mesh's points, by the states' weights in the atoms' spheres.

#### Energy loss and films

A fast electron loses energy in proportion to −Im(1/ε), which peaks at a plasmon, where ε₁ passes through zero. A peak at which ε₁ stays far from zero comes from transitions between bands, and the main plasmon can lie above the range shown. Local fields, which are left out, move such peaks, and transitions above 30 eV count here only by their static part. The curve is highest near the end of its range, and isn't reliable there, since local fields can damp such a rise strongly and the calculated bands are running out.

A free-standing film of thickness d passes the share |(1 − r²) e^(iδ) / (1 − r² e^(2iδ))|² of the light, with r = (√ε − 1)/(√ε + 1) and δ = 2π √ε d/λ. The table gives it in %, for the mean permittivity.

| Wavelength (nm) | 50 nm | 200 nm | 1000 nm |
| --- | --- | --- | --- |
| 193 | 58.2 | 13.3 | 0.0 |
| 248 | 77.7 | 69.9 | 25.6 |
| 355 | 75.8 | 78.6 | 35.2 |
| 405 | 81.1 | 81.4 | 99.6 |
| 486 | 84.8 | 85.1 | 82.4 |
| 589 | 88.3 | 98.5 | 82.2 |
| 656 | 90.1 | 99.8 | 95.2 |
| 1064 | 95.7 | 83.0 | 99.7 |
| 1550 | 97.9 | 83.2 | 99.8 |
| 2500 | 99.2 | 90.0 | 89.7 |

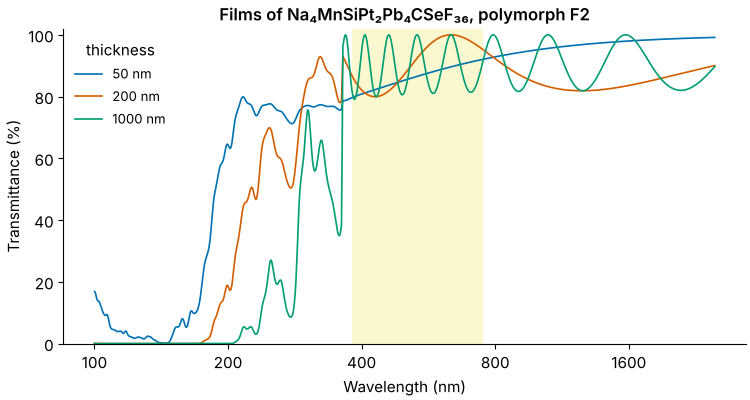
The transmittance of free-standing films of fine grains, with their interference fringes, moved up by 1.22 eV to HSE06's gap. Yellow marks the visible range.

#### Refractive index

Under the gap the principal indices are the roots of the tensor's eigenvalues, and the birefringence is the greatest less the least. The lattice's part, which lowers the index in the infrared, is left out.

| Wavelength (nm) | Least | Middle | Greatest | Mean | Birefringence |
| --- | --- | --- | --- | --- | --- |
| 405 | 1.611 | 1.633 | 1.641 | 1.628 | 0.030 |
| 486 | 1.591 | 1.614 | 1.615 | 1.607 | 0.023 |
| 589 | 1.580 | 1.601 | 1.602 | 1.594 | 0.022 |
| 656 | 1.575 | 1.595 | 1.597 | 1.589 | 0.022 |
| 1064 | 1.564 | 1.583 | 1.586 | 1.577 | 0.022 |
| 1550 | 1.561 | 1.579 | 1.582 | 1.574 | 0.021 |
| 2500 | 1.559 | 1.577 | 1.580 | 1.572 | 0.021 |
| 5000 | 1.558 | 1.576 | 1.579 | 1.571 | 0.021 |

The Abbe number is (n₅₈₉ − 1)/(n₄₈₆ − n₆₅₆) = 0.5941/0.01750 = 34. Infrared phonons and excitons, which are missing, would both lower it.

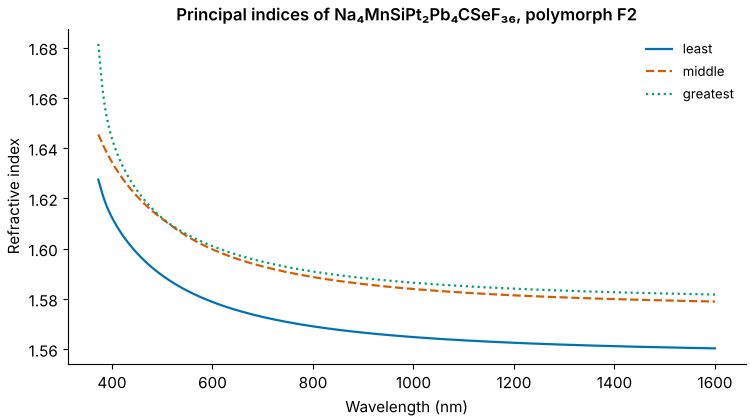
The three principal refractive indices where the crystal doesn't absorb by direct transitions, moved up by 1.22 eV to HSE06's gap. The lattice's part is left out.

Up to 2.57 eV the mean permittivity fits Sellmeier's form n² = 1.7607 + 0.7068 λ²/(λ² − 0.03285), with λ in µm, and misses by 5.7e-05 as a root mean square. From it come the group index, n − λ dn/dλ, and the dispersion of the group velocity, λ³/(2πc²) d²n/dλ². The lattice's part, which turns the dispersion negative in the infrared, is left out.

| Wavelength (nm) | Index | Group index | Dispersion (fs²/mm) |
| --- | --- | --- | --- |
| 486 | 1.607 | 1.689 | 255 |
| 589 | 1.594 | 1.645 | 181 |
| 656 | 1.589 | 1.629 | 153 |
| 1064 | 1.578 | 1.591 | 81 |
| 1550 | 1.574 | 1.580 | 53 |
| 2500 | 1.572 | 1.574 | 32 |

#### As a solar absorber

A film of thickness d with a mirror behind it absorbs the share 1 − exp(−2αd) of each energy in the standard spectrum AM1.5G (ASTM G173, 1000 W/m²), which gives its short-circuit current J. Its dark current is taken as the emission of a perfect absorber with its gap of 3.3861 eV, without spin–orbit coupling, at 300 K: J₀ = 2πq (kT)³ (x² + 2x + 2) exp(−x)/(h³c²) = 6.23e-51 mA/cm², with q the electron's charge and x the gap over kT. So a weak edge lowers the current, and isn't allowed to raise the open-circuit voltage, V = kT ln(J/J₀ + 1)/q. The efficiency is the greatest power on the diode's curve, J × V × the fill factor, over the sunlight's. All the sunlight above the gap would give 0.6 mA/cm² and 1.8%, which is Shockley and Queisser's limit. Defects, reflection and transport are left out.

| Thickness (nm) | J (mA/cm²) | Share of the light above the gap (%) | V (V) | Fill factor | Efficiency (%) |
| --- | --- | --- | --- | --- | --- |
| 50 | 0.03 | 5 | 2.901 | 0.949 | 0.1 |
| 100 | 0.06 | 10 | 2.918 | 0.950 | 0.2 |
| 200 | 0.12 | 19 | 2.934 | 0.950 | 0.3 |
| 500 | 0.25 | 40 | 2.953 | 0.950 | 0.7 |
| 1000 | 0.38 | 60 | 2.964 | 0.950 | 1.1 |
| 2000 | 0.49 | 78 | 2.970 | 0.950 | 1.4 |
| 5000 | 0.55 | 87 | 2.973 | 0.950 | 1.5 |

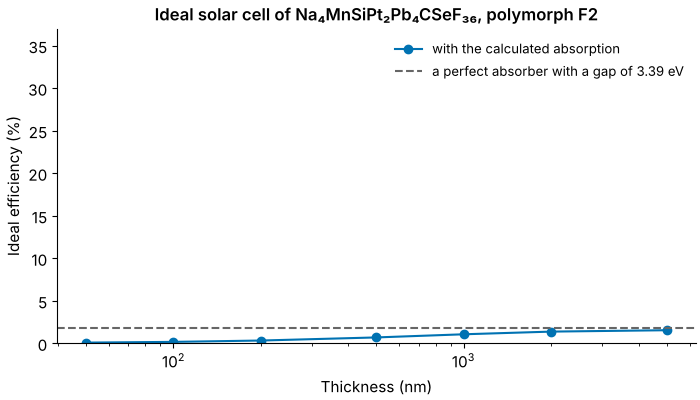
An ideal solar cell's efficiency against the film's thickness, with two passes of the light and a perfect absorber's dark current.

#### Error bars

Each value was found again from the coarser mesh's spectrum, and with the gap raised by its own error bar. Its error bar is the root of the sum of the two changes' squares. That covers the sampling of the Brillouin zone alone. The last column has each value with r²SCAN+rVV10+U's own gap, and so shows how much it hangs on the functional. Neither covers excitons, local fields or the lattice's motion.

|  | Finer mesh | Coarser mesh | Gap raised by its error bar | ± | With no shift |
| --- | --- | --- | --- | --- | --- |
| Mean electronic permittivity after the shift | 2.467 | 2.466 | 2.466 | 0.002 | 2.661 |
| Least principal permittivity | 2.426 | 2.420 | 2.425 | 0.006 | 2.611 |
| Greatest principal permittivity | 2.493 | 2.493 | 2.492 | 0.001 | 2.688 |
| Mean index at 589 nm | 1.5941 | 1.5939 | 1.5937 | 0.0005 | – |
| Birefringence at 589 nm without local fields | 0.0222 | 0.0276 | 0.0222 | 0.0054 | – |
| Abbe number | 33.9 | 32.9 | 34.1 | 1.0 | – |
| Energy at which absorption first reaches 1 per µm (eV) | 4.320 | 3.436 | 4.328 | 0.884 | 3.131 |
| Absorption 0.5 eV above the least direct gap (1/µm) | 0.36 | 1.00 | 0.36 | 0.64 | 0.24 |
| Absorption 1 eV above the least direct gap (1/µm) | 2.16 | 1.87 | 2.16 | 0.30 | 1.55 |
| Ideal solar efficiency of a 500 nm film (%) | 0.70 | 0.90 | 0.70 | 0.20 | 6.07 |
| Ideal solar efficiency of a 2 µm film (%) | 1.38 | 1.49 | 1.36 | 0.11 | 13.54 |
| Solar limit of a perfect absorber with the same gap (%) | 1.78 | 1.78 | 1.74 | 0.05 | 19.35 |
| Reflectance at 589 nm (%) | 5.25 | 5.24 | 5.24 | 0.01 | 6.51 |

The error bar of HSE06's gaps is the 0.0082 eV between its two meshes, and covers the mesh alone.

#### Limits

The shift rests on HSE06. Another hybrid can give another gap, which the error bars don't cover.

Local fields differ between the axes, so they can change the birefringence by far more than its error bar here. A self-consistent response to a field includes them, and this spectrum doesn't.

Gaussians at a few k-points give the absorption just above the edge as separate bumps, and what they spill under the least direct gap is cut from ε₂ but kept in ε₁. So the onset and any thin film's efficiency are rough.

Transitions within an open shell (d–d or f–f), which are weak but can set a crystal's colour, aren't described by independent electrons. Nor are the multiplets and the pull of a hole left in such a shell, so an edge that starts on one is rough.



Further known sources of error: the limited number of empty bands.

## Carrier masses of Na4MnSiPt2Pb4CSeF36 (F2)

The bands are VASP's, in r²SCAN, with a Hubbard U where the polymorph has one.

The values are those of one ordering, F2-1, which stands for 96% of the polymorph at 300 K. The other orderings are left out, and so is the scattering by disorder.

### The bands

The cell, in Å, is the one relaxed in r²SCAN+rVV10, with 50 atoms. Tensors below are in its Cartesian frame, directions in square brackets are the nearest short multiples of its vectors, within 8°, and k-points are fractions of its reciprocal vectors.

```
    8.2425    -0.0109     0.0066
    1.0498     9.0243    -0.0011
    0.1729     0.2362     9.2168
```

The density was found in r²SCAN+U without spin–orbit coupling, in VASP, with plane waves to 500 eV on a 3×3×3 mesh. rVV10, which serves the forces, is left out. U − J is 2.5 eV on Mn d, as fixed by matching HSE06's moment in this compound. The moments were started parallel, which needn't be the lowest order, and the cell ended with 3.0 μB. That state is kept at every temperature. That parts the two spins' edges by 5 meV for holes and 717 meV for electrons. Once heat disorders the moments both spins would count alike, which can double a band's effective density of states and add up to (k/e) ln 2 to the size of its Seebeck coefficient.

VASP printed these iterations, with the energy, its change and the residuals:

```
       N       E                     dE             d eps       ncg     rms          rms(c)
DAV:   1     0.916010006050E+04    0.91601E+04   -0.18649E+05 17940   0.217E+03
DAV:   2     0.164926601374E+04   -0.75108E+04   -0.69716E+04 18210   0.103E+03
DAV:   3    -0.455400607071E+03   -0.21047E+04   -0.19876E+04 21945   0.522E+02
DAV:   4    -0.800646416971E+03   -0.34525E+03   -0.33777E+03 26640   0.255E+02
DAV:   5    -0.815611711548E+03   -0.14965E+02   -0.14647E+02 25965   0.552E+01
DAV:   6    -0.816640973072E+03   -0.10293E+01   -0.10208E+01 25020   0.135E+01    0.878E+01
DAV:   7    -0.631210032131E+03    0.18543E+03   -0.10353E+02 22890   0.550E+01    0.611E+01
DAV:   8    -0.621384766660E+03    0.98253E+01   -0.47841E+01 27480   0.384E+01    0.472E+01
DAV:   9    -0.622169763709E+03   -0.78500E+00   -0.67275E+00 24855   0.138E+01    0.437E+01
DAV:  10    -0.624115647306E+03   -0.19459E+01   -0.68621E+00 26310   0.157E+01    0.109E+01
DAV:  11    -0.622389642325E+03    0.17260E+01   -0.50179E+00 26520   0.170E+01    0.542E+00
DAV:  12    -0.622437060058E+03   -0.47418E-01   -0.67125E-01 21885   0.267E+00    0.383E+00
DAV:  13    -0.622431395305E+03    0.56648E-02   -0.10446E-01 26700   0.223E+00    0.241E+00
DAV:  14    -0.622413803252E+03    0.17592E-01   -0.55793E-02 26025   0.123E+00    0.217E+00
DAV:  15    -0.622415274195E+03   -0.14709E-02   -0.61976E-03 24765   0.472E-01    0.174E+00
DAV:  16    -0.622414782528E+03    0.49167E-03   -0.18631E-03 24495   0.273E-01    0.119E+00
DAV:  17    -0.622413709670E+03    0.10729E-02   -0.99890E-04 21540   0.187E-01    0.998E-01
DAV:  18    -0.622412727318E+03    0.98235E-03   -0.10428E-03 22980   0.223E-01    0.672E-01
DAV:  19    -0.622411979575E+03    0.74774E-03   -0.73388E-04 19965   0.152E-01    0.483E-01
DAV:  20    -0.622411479097E+03    0.50048E-03   -0.65644E-04 19110   0.138E-01    0.290E-01
DAV:  21    -0.622411248030E+03    0.23107E-03   -0.23025E-04 12045   0.968E-02    0.117E-01
DAV:  22    -0.622411182964E+03    0.65066E-04   -0.26666E-04 11700   0.816E-02    0.670E-02
DAV:  23    -0.622411135548E+03    0.47416E-04   -0.69547E-05  9660   0.664E-02    0.335E-02
DAV:  24    -0.622411126460E+03    0.90884E-05   -0.69034E-05  9585   0.538E-02
   1 F= -.62241113E+03 E0= -.62241113E+03  d E =-.220081E-88  mag=     3.0000
```

Transport needs the bands' slopes within a few kT of each edge, which a uniform mesh smooths over where a valley is narrow. So the levels were found on a 6×6×6 mesh. No band bends sharply enough near an edge to need a finer spacing there. The mesh has 112 distinct k-points. 16 valence and 13 conduction levels come within 1.2 eV of the edges, and BoltzTraP2 fitted each by a Fourier series that reaches 102 Å in real space. The density, the levels and the fit took 5847 s on 60 CPUs (Intel Xeon).

These are the levels in eV that VASP returned at those k-points, beginning with the nearest to either edge. V1 is the highest valence level and C1 the lowest conduction level.

| k | V3 | V2 | V1 | C1 | C2 | C3 |
| --- | --- | --- | --- | --- | --- | --- |
| (0.5, 0, 0.5) | −0.2088 | 0.0817 | 0.0869 | 2.2772 | 2.5320 | 2.9646 |
| (0, 0, 0) | −0.1889 | −0.0484 | −0.0375 | 2.2256 | 2.5229 | 2.9539 |
| (0.5, 0.167, 0.5) | −0.2144 | 0.0796 | 0.0834 | 2.2732 | 2.5313 | 2.9591 |
| (0.167, 0, 0) | −0.1926 | −0.0369 | −0.0270 | 2.2297 | 2.5237 | 2.9596 |
| (0, 0.167, 0.167) | −0.1881 | −0.0548 | −0.0446 | 2.2320 | 2.5253 | 2.9589 |
| (0.167, 0.167, 0.167) | −0.2019 | −0.0121 | −0.0038 | 2.2332 | 2.5262 | 2.9521 |
| (0, 0, 0.167) | −0.1800 | −0.0552 | −0.0447 | 2.2347 | 2.5246 | 2.9616 |
| (0.5, 0.333, 0.5) | −0.2272 | 0.0752 | 0.0765 | 2.2656 | 2.5301 | 2.9483 |
| (0, 0.167, 0) | −0.1961 | −0.0443 | −0.0357 | 2.2366 | 2.5235 | 2.9599 |
| (0.167, 0, 0.167) | −0.1956 | −0.0065 | 0.0023 | 2.2377 | 2.5257 | 2.9583 |
| (0.333, 0, 0) | −0.2047 | −0.0096 | −0.0021 | 2.2378 | 2.5253 | 2.9711 |
| (0.167, −0.167, −0.167) | −0.1707 | −0.0666 | −0.0585 | 2.2382 | 2.5253 | 2.9714 |
| (0.167, 0.167, 0) | −0.1948 | −0.0427 | −0.0348 | 2.2385 | 2.5242 | 2.9619 |
| (0.5, 0.5, 0.5) | −0.2353 | 0.0730 | 0.0732 | 2.2620 | 2.5297 | 2.9430 |
| (0.167, 0, −0.167) | −0.1675 | −0.0715 | −0.0614 | 2.2394 | 2.5249 | 2.9714 |
| (0.333, 0.167, 0.167) | −0.2118 | 0.0206 | 0.0268 | 2.2405 | 2.5272 | 2.9572 |
| (0.5, 0, 0.333) | −0.2099 | 0.0664 | 0.0718 | 2.2680 | 2.5305 | 2.9674 |
| (0.167, −0.167, 0) | −0.2001 | −0.0285 | −0.0213 | 2.2418 | 2.5239 | 2.9682 |
| (0.5, 0, 0) | −0.2147 | 0.0053 | 0.0116 | 2.2418 | 2.5260 | 2.9768 |
| (0, 0.167, 0.333) | −0.1597 | −0.0710 | −0.0618 | 2.2435 | 2.5285 | 2.9709 |
| (0.5, 0.167, −0.333) | −0.2135 | 0.0651 | 0.0685 | 2.2775 | 2.5298 | 2.9689 |
| (0.167, 0.167, 0.333) | −0.2013 | −0.0005 | 0.0075 | 2.2447 | 2.5293 | 2.9586 |
| (0.5, 0.167, 0.333) | −0.2166 | 0.0628 | 0.0671 | 2.2577 | 2.5301 | 2.9587 |
| (0.333, −0.167, −0.167) | −0.2049 | −0.0117 | −0.0074 | 2.2454 | 2.5263 | 2.9760 |
| (0.333, 0.167, 0) | −0.2046 | −0.0195 | −0.0137 | 2.2455 | 2.5253 | 2.9722 |
| (0, 0.333, 0.333) | −0.1751 | −0.0689 | −0.0625 | 2.2456 | 2.5293 | 2.9707 |
| (0.333, 0, 0.167) | −0.2059 | 0.0282 | 0.0351 | 2.2457 | 2.5272 | 2.9644 |
| (0.167, 0.333, 0.333) | −0.2198 | 0.0009 | 0.0059 | 2.2459 | 2.5296 | 2.9553 |
| (0.5, 0.167, 0.167) | −0.2183 | 0.0244 | 0.0289 | 2.2466 | 2.5273 | 2.9687 |
| (0.333, 0, −0.167) | −0.2040 | −0.0121 | −0.0055 | 2.2473 | 2.5264 | 2.9773 |
| (0, 0.333, 0.167) | −0.2052 | −0.0484 | −0.0425 | 2.2474 | 2.5263 | 2.9673 |
| (0.167, 0.333, 0.167) | −0.2166 | −0.0088 | −0.0044 | 2.2474 | 2.5268 | 2.9567 |
| (0.333, −0.167, 0) | −0.2066 | −0.0061 | −0.0014 | 2.2489 | 2.5251 | 2.9783 |
| (0.333, −0.167, 0.333) | −0.2097 | 0.0599 | 0.0632 | 2.2747 | 2.5297 | 2.9669 |
| (0.167, −0.167, −0.333) | −0.1659 | −0.0484 | −0.0442 | 2.2493 | 2.5285 | 2.9763 |
| (0.333, 0, 0.5) | −0.2050 | 0.0574 | 0.0630 | 2.2736 | 2.5314 | 2.9689 |
| (0.333, 0, 0.333) | −0.2055 | 0.0563 | 0.0624 | 2.2635 | 2.5302 | 2.9636 |
| (0.333, −0.167, 0.5) | −0.2098 | 0.0592 | 0.0624 | 2.2711 | 2.5310 | 2.9650 |
| (0.5, 0, 0.167) | −0.2121 | 0.0295 | 0.0354 | 2.2504 | 2.5276 | 2.9735 |
| (0.5, 0.167, 0) | −0.2138 | 0.0003 | 0.0045 | 2.2507 | 2.5257 | 2.9803 |
| (0.167, −0.333, −0.333) | −0.1695 | −0.0546 | −0.0534 | 2.2508 | 2.5288 | 2.9761 |
| (0.333, 0.333, 0.333) | −0.2270 | 0.0477 | 0.0507 | 2.2514 | 2.5295 | 2.9470 |
| (0.5, 0.333, −0.333) | −0.2264 | 0.0601 | 0.0607 | 2.2763 | 2.5288 | 2.9613 |
| (0.333, 0.167, 0.333) | −0.2134 | 0.0502 | 0.0561 | 2.2518 | 2.5301 | 2.9535 |
| (0, 0.5, 0.5) | −0.1705 | −0.0735 | −0.0705 | 2.2528 | 2.5309 | 2.9776 |
| (0.333, 0.333, 0.167) | −0.2222 | 0.0174 | 0.0200 | 2.2528 | 2.5268 | 2.9583 |
| (0.167, −0.333, −0.167) | −0.1716 | −0.0698 | −0.0664 | 2.2529 | 2.5259 | 2.9806 |
| (0, 0.167, −0.167) | −0.1873 | −0.0489 | −0.0424 | 2.2530 | 2.5250 | 2.9724 |
| (0, 0, 0.333) | −0.1550 | −0.0671 | −0.0590 | 2.2532 | 2.5280 | 2.9781 |
| (0.5, 0.333, 0.333) | −0.2282 | 0.0574 | 0.0590 | 2.2567 | 2.5290 | 2.9518 |
| (0.333, −0.333, 0.333) | −0.2231 | 0.0577 | 0.0579 | 2.2740 | 2.5290 | 2.9599 |
| (0.333, 0.167, 0.5) | −0.2128 | 0.0523 | 0.0575 | 2.2688 | 2.5311 | 2.9633 |
| (0.167, 0.5, 0.5) | −0.2222 | −0.0115 | −0.0100 | 2.2550 | 2.5306 | 2.9674 |
| (0, 0.333, 0.5) | −0.1620 | −0.0728 | −0.0697 | 2.2551 | 2.5306 | 2.9802 |
| (0.167, 0.167, −0.167) | −0.1651 | −0.0797 | −0.0727 | 2.2557 | 2.5252 | 2.9800 |
| (0.333, −0.333, 0.5) | −0.2230 | 0.0558 | 0.0564 | 2.2641 | 2.5302 | 2.9558 |
| (0.167, 0, 0.333) | −0.1926 | 0.0051 | 0.0125 | 2.2561 | 2.5289 | 2.9680 |
| (0.333, −0.167, −0.333) | −0.2100 | 0.0283 | 0.0319 | 2.2563 | 2.5293 | 2.9692 |
| (0.5, 0.5, 0.333) | −0.2361 | 0.0560 | 0.0561 | 2.2659 | 2.5285 | 2.9528 |
| (0.333, −0.333, −0.333) | −0.2203 | 0.0222 | 0.0230 | 2.2564 | 2.5288 | 2.9654 |
| (0.167, 0.333, 0.5) | −0.2144 | −0.0155 | −0.0111 | 2.2565 | 2.5306 | 2.9698 |
| (0.167, −0.167, 0.167) | −0.2025 | 0.0021 | 0.0073 | 2.2568 | 2.5257 | 2.9695 |
| (0, 0.5, 0.333) | −0.1881 | −0.0624 | −0.0597 | 2.2570 | 2.5295 | 2.9781 |
| (0.167, 0, −0.333) | −0.1660 | −0.0494 | −0.0427 | 2.2578 | 2.5282 | 2.9822 |
| (0.167, 0.5, 0.333) | −0.2300 | 0.0082 | 0.0094 | 2.2579 | 2.5295 | 2.9612 |
| (0.333, −0.333, −0.167) | −0.2018 | −0.0209 | −0.0205 | 2.2582 | 2.5261 | 2.9815 |
| (0.5, 0.333, 0.167) | −0.2259 | 0.0165 | 0.0176 | 2.2583 | 2.5265 | 2.9700 |
| (0.167, −0.333, 0.5) | −0.2062 | −0.0060 | −0.0054 | 2.2588 | 2.5304 | 2.9712 |
| (0, 0.333, 0) | −0.2118 | −0.0365 | −0.0325 | 2.2590 | 2.5247 | 2.9723 |
| (0.333, 0.5, 0.5) | −0.2342 | 0.0507 | 0.0511 | 2.2597 | 2.5300 | 2.9504 |
| (0.167, 0.333, 0) | −0.2051 | −0.0396 | −0.0365 | 2.2598 | 2.5249 | 2.9723 |
| (0, 0.167, 0.5) | −0.1466 | −0.0718 | −0.0676 | 2.2601 | 2.5299 | 2.9849 |
| (0.167, 0.5, −0.333) | −0.1766 | −0.0613 | −0.0600 | 2.2606 | 2.5290 | 2.9821 |
| (0.333, 0.5, 0.333) | −0.2335 | 0.0516 | 0.0518 | 2.2624 | 2.5290 | 2.9501 |
| (0.333, 0.333, 0.5) | −0.2281 | 0.0489 | 0.0516 | 2.2618 | 2.5304 | 2.9541 |
| (0.167, 0.167, 0.5) | −0.1936 | −0.0139 | −0.0071 | 2.2622 | 2.5304 | 2.9761 |
| (0.333, 0.167, −0.167) | −0.2014 | −0.0214 | −0.0165 | 2.2622 | 2.5263 | 2.9839 |
| (0, 0, 0.5) | −0.1397 | −0.0713 | −0.0661 | 2.2628 | 2.5297 | 2.9871 |
| (0.167, −0.333, 0) | −0.2116 | −0.0257 | −0.0233 | 2.2632 | 2.5247 | 2.9792 |
| (0.333, −0.167, 0.167) | −0.2097 | 0.0327 | 0.0366 | 2.2633 | 2.5268 | 2.9733 |
| (0.167, −0.167, 0.5) | −0.1896 | −0.0046 | −0.0014 | 2.2645 | 2.5303 | 2.9776 |
| (0.333, 0.333, 0) | −0.2054 | −0.0257 | −0.0245 | 2.2648 | 2.5252 | 2.9796 |
| (0, 0.167, −0.333) | −0.1653 | −0.0611 | −0.0571 | 2.2650 | 2.5282 | 2.9852 |
| (0.333, 0.5, −0.333) | −0.2313 | 0.0163 | 0.0164 | 2.2650 | 2.5285 | 2.9676 |
| (0.333, 0, −0.333) | −0.2054 | 0.0284 | 0.0340 | 2.2651 | 2.5294 | 2.9758 |
| (0, 0.5, 0.167) | −0.2143 | −0.0420 | −0.0400 | 2.2659 | 2.5267 | 2.9786 |
| (0.5, 0.167, −0.167) | −0.2132 | 0.0271 | 0.0307 | 2.2660 | 2.5271 | 2.9801 |
| (0.167, 0, 0.5) | −0.1838 | −0.0085 | −0.0021 | 2.2664 | 2.5302 | 2.9799 |
| (0.167, 0.5, 0.167) | −0.2265 | −0.0001 | 0.0007 | 2.2666 | 2.5267 | 2.9675 |
| (0, 0.333, −0.333) | −0.1829 | −0.0584 | −0.0571 | 2.2667 | 2.5290 | 2.9855 |
| (0.167, 0.167, −0.333) | −0.1719 | −0.0557 | −0.0499 | 2.2678 | 2.5283 | 2.9879 |
| (0.333, −0.333, 0) | −0.2091 | −0.0120 | −0.0118 | 2.2681 | 2.5249 | 2.9861 |
| (0.167, −0.167, 0.333) | −0.1995 | 0.0121 | 0.0158 | 2.2685 | 2.5289 | 2.9740 |
| (0, 0.333, −0.167) | −0.2040 | −0.0422 | −0.0400 | 2.2688 | 2.5260 | 2.9809 |
| (0.5, 0.333, 0) | −0.2112 | −0.0097 | −0.0096 | 2.2688 | 2.5252 | 2.9865 |
| (0.167, 0.333, −0.333) | −0.1795 | −0.0614 | −0.0580 | 2.2691 | 2.5287 | 2.9879 |
| (0.167, −0.333, 0.333) | −0.2169 | 0.0137 | 0.0142 | 2.2692 | 2.5291 | 2.9705 |
| (0.167, 0.5, −0.167) | −0.1700 | −0.0773 | −0.0769 | 2.2693 | 2.5263 | 2.9896 |
| (0, 0.5, 0) | −0.2210 | −0.0328 | −0.0311 | 2.2705 | 2.5253 | 2.9785 |
| (0.333, 0.5, 0.167) | −0.2289 | 0.0218 | 0.0224 | 2.2706 | 2.5264 | 2.9662 |
| (0.167, 0.333, −0.167) | −0.1671 | −0.0822 | −0.0803 | 2.2709 | 2.5259 | 2.9889 |
| (0.167, −0.333, 0.167) | −0.2176 | 0.0054 | 0.0065 | 2.2715 | 2.5263 | 2.9740 |
| (0.167, 0.5, 0) | −0.2145 | −0.0310 | −0.0305 | 2.2725 | 2.5252 | 2.9810 |
| (0.333, 0.5, −0.167) | −0.1993 | −0.0318 | −0.0305 | 2.2734 | 2.5260 | 2.9876 |
| (0.333, 0.333, −0.333) | −0.2268 | 0.0166 | 0.0185 | 2.2739 | 2.5286 | 2.9739 |
| (0.5, 0.5, 0.167) | −0.2304 | 0.0130 | 0.0142 | 2.2740 | 2.5261 | 2.9753 |
| (0.333, 0.167, −0.333) | −0.2114 | 0.0226 | 0.0272 | 2.2741 | 2.5291 | 2.9783 |
| (0.333, 0.333, −0.167) | −0.1998 | −0.0306 | −0.0296 | 2.2755 | 2.5261 | 2.9887 |
| (0.333, −0.333, 0.167) | −0.2213 | 0.0300 | 0.0300 | 2.2760 | 2.5264 | 2.9739 |
| (0.333, 0.5, 0) | −0.2079 | −0.0234 | −0.0218 | 2.2763 | 2.5250 | 2.9861 |
| (0.5, 0.333, −0.167) | −0.2225 | 0.0195 | 0.0195 | 2.2780 | 2.5263 | 2.9806 |
| (0.5, 0.5, 0) | −0.2097 | −0.0170 | −0.0148 | 2.2782 | 2.5248 | 2.9889 |

BoltzTraP2 returned 0.0868 eV for the valence band's top and 2.2256 eV for the conduction band's bottom. Their difference is a gap of 2.139 eV, against 2.225 eV in the run that relaxed the cell, which had rVV10 and other settings, and no Hubbard term. The gap is left as it is, with no hybrid's correction.

A series can swing between its points, so 40 further k-points beside the edges were calculated and kept out of the fit:

| k | V1 calculated | V1 fitted | C1 calculated | C1 fitted |
| --- | --- | --- | --- | --- |
| (0.005, −0.012, −0.007) | −0.0375 | −0.0375 | 2.2256 | 2.2256 |
| (−0.026, −0.009, 0.019) | −0.0382 | −0.0384 | 2.2259 | 2.2260 |
| (−0.016, 0.032, −0.047) | −0.0364 | −0.0362 | 2.2276 | 2.2277 |
| (−0.068, 0.059, 0.038) | −0.0388 | −0.0394 | 2.2275 | 2.2276 |
| (0.005, −0.012, 0.159) | −0.0428 | −0.0427 | 2.2349 | 2.2349 |
| (−0.026, −0.009, 0.185) | −0.0538 | −0.0533 | 2.2376 | 2.2376 |
| (−0.016, 0.032, 0.12) | −0.0444 | −0.0445 | 2.2291 | 2.2292 |
| (−0.068, 0.059, 0.205) | −0.0661 | −0.0630 | 2.2361 | 2.2362 |
| (0.005, 0.155, 0.159) | −0.0429 | −0.0429 | 2.2312 | 2.2312 |
| (−0.026, 0.158, 0.185) | −0.0530 | −0.0527 | 2.2329 | 2.2329 |
| (−0.016, 0.199, 0.12) | −0.0425 | −0.0427 | 2.2345 | 2.2345 |
| (−0.068, 0.226, 0.205) | −0.0655 | −0.0631 | 2.2381 | 2.2381 |
| (0.171, −0.012, −0.007) | −0.0274 | −0.0276 | 2.2301 | 2.2301 |
| (0.14, −0.009, 0.019) | −0.0259 | −0.0255 | 2.2288 | 2.2288 |
| (0.15, 0.032, −0.047) | −0.0406 | −0.0421 | 2.2309 | 2.2309 |
| (0.099, 0.059, 0.038) | −0.0303 | −0.0295 | 2.2273 | 2.2273 |
| (0.171, 0.155, 0.159) | −0.0033 | −0.0033 | 2.2328 | 2.2328 |
| (0.14, 0.158, 0.185) | −0.0079 | −0.0084 | 2.2328 | 2.2328 |
| (0.15, 0.199, 0.12) | −0.0143 | −0.0136 | 2.2347 | 2.2347 |
| (0.099, 0.226, 0.205) | −0.0190 | −0.0202 | 2.2354 | 2.2355 |
| (−0.495, −0.012, 0.326) | 0.0701 | 0.0702 | 2.2682 | 2.2682 |
| (0.474, −0.009, 0.352) | 0.0763 | 0.0759 | 2.2702 | 2.2701 |
| (0.484, 0.032, 0.286) | 0.0638 | 0.0636 | 2.2604 | 2.2604 |
| (0.432, 0.059, 0.371) | 0.0770 | 0.0760 | 2.2665 | 2.2665 |
| (−0.495, −0.012, 0.493) | 0.0868 | 0.0868 | 2.2772 | 2.2772 |
| (0.474, −0.009, −0.481) | 0.0858 | 0.0859 | 2.2769 | 2.2769 |
| (0.484, 0.032, 0.453) | 0.0856 | 0.0854 | 2.2753 | 2.2753 |
| (0.432, 0.059, −0.462) | 0.0798 | 0.0799 | 2.2766 | 2.2765 |
| (−0.495, 0.155, 0.493) | 0.0838 | 0.0838 | 2.2732 | 2.2732 |
| (0.474, 0.158, −0.481) | 0.0823 | 0.0823 | 2.2745 | 2.2745 |
| (0.484, 0.199, 0.453) | 0.0805 | 0.0803 | 2.2675 | 2.2675 |
| (0.432, 0.226, −0.462) | 0.0736 | 0.0739 | 2.2724 | 2.2724 |
| (−0.495, 0.322, 0.493) | 0.0769 | 0.0769 | 2.2656 | 2.2656 |
| (0.474, 0.325, −0.481) | 0.0754 | 0.0755 | 2.2671 | 2.2671 |
| (0.484, 0.365, 0.453) | 0.0738 | 0.0736 | 2.2616 | 2.2616 |
| (0.432, 0.392, −0.462) | 0.0676 | 0.0681 | 2.2650 | 2.2650 |
| (−0.495, 0.488, 0.493) | 0.0731 | 0.0732 | 2.2620 | 2.2620 |
| (0.474, 0.491, −0.481) | 0.0720 | 0.0722 | 2.2621 | 2.2621 |
| (0.484, −0.468, 0.453) | 0.0723 | 0.0721 | 2.2632 | 2.2632 |
| (0.432, −0.441, −0.462) | 0.0677 | 0.0681 | 2.2616 | 2.2616 |

Over all the bands, weighted by how near each level is to its edge, the root mean square miss is 0.6 meV. The series doesn't overshoot the calculated edges.

### Valleys and band edges

A valley is a minimum of a band's distance from the gap. Minima with a barrier of under 15 meV between them count as one valley, which is placed at a point of symmetry if it holds one, and its depth is that of its lowest point. These lie within 0.3 eV of their edge. Copies are those that symmetry makes, less any that are joined in that way, and more copies or bands hold more carriers at the same energy. Each band here holds one electron to a cell, since the two spins are counted apart.

| Carriers | k | Depth (eV) | Copies | Bands |
| --- | --- | --- | --- | --- |
| holes | (0.5, 0, 0.5) | 0.000 | 1 | 2 |
| holes | (0, 0, 0.5) | 0.227 | 1 | 2 |
| electrons | (0, 0, 0) | 0.000 | 1 | 1 |
| electrons | (0, 0, 0) | 0.297 | 1 | 1 |

The highest valence band is 0.17 eV wide among the calculated points, and the lowest conduction band 0.05 eV.

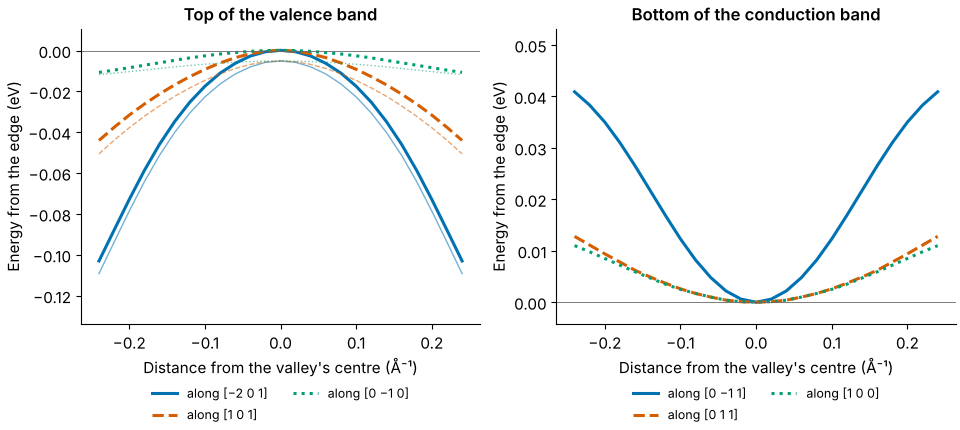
The interpolated bands of Na4MnSiPt2Pb4CSeF36 (F2) near each edge, in r²SCAN+U, along the three principal axes of that side's conductivity. Thick lines are the band at the edge, and thin ones any of the next three that come into view. The two panels have their own scales.

The band at the holes' edge, in eV from that edge, through k = (0.5, 0, 0.5):

| Distance (Å⁻¹) | Along [−2 0 1] | Along [1 0 1] | Along [0 −1 0] |
| --- | --- | --- | --- |
| −0.24 | −0.1030 | −0.0440 | −0.0107 |
| −0.22 | −0.0879 | −0.0376 | −0.0096 |
| −0.20 | −0.0729 | −0.0316 | −0.0084 |
| −0.18 | −0.0587 | −0.0262 | −0.0072 |
| −0.16 | −0.0459 | −0.0213 | −0.0060 |
| −0.14 | −0.0348 | −0.0168 | −0.0048 |
| −0.12 | −0.0253 | −0.0128 | −0.0036 |
| −0.10 | −0.0175 | −0.0092 | −0.0026 |
| −0.08 | −0.0111 | −0.0061 | −0.0017 |
| −0.06 | −0.0063 | −0.0035 | −0.0010 |
| −0.04 | −0.0027 | −0.0016 | −0.0004 |
| −0.02 | −0.0006 | −0.0003 | 0.0000 |
| 0.00 | 0.0001 | 0.0001 | 0.0001 |
| 0.02 | −0.0006 | −0.0003 | 0.0000 |
| 0.04 | −0.0027 | −0.0016 | −0.0004 |
| 0.06 | −0.0063 | −0.0035 | −0.0010 |
| 0.08 | −0.0111 | −0.0061 | −0.0017 |
| 0.10 | −0.0175 | −0.0092 | −0.0026 |
| 0.12 | −0.0253 | −0.0128 | −0.0036 |
| 0.14 | −0.0348 | −0.0168 | −0.0048 |
| 0.16 | −0.0459 | −0.0213 | −0.0060 |
| 0.18 | −0.0587 | −0.0262 | −0.0072 |
| 0.20 | −0.0729 | −0.0316 | −0.0084 |
| 0.22 | −0.0879 | −0.0376 | −0.0096 |
| 0.24 | −0.1030 | −0.0440 | −0.0107 |

Its rise is its mean move away from the gap at ±0.04 Å⁻¹, and a parabola has m/mₑ = 3.81 eV Å² × k² over that rise. These masses are the fitted series' at this one point, and the next section's average over all the warm carriers. A rise that is smaller than the fit's miss of 0.6 meV gives only a rough one.

| Along | Rise (meV) | Mass (mₑ) |
| --- | --- | --- |
| [−2 0 1] | 2.80 | 2.2 |
| [1 0 1] | 1.70 | 3.6 |
| [0 −1 0] | 0.50 | 12 |

The band at the electrons' edge, in eV from that edge, through k = (0, 0, 0):

| Distance (Å⁻¹) | Along [0 −1 1] | Along [0 1 1] | Along [1 0 0] |
| --- | --- | --- | --- |
| −0.24 | 0.0409 | 0.0128 | 0.0110 |
| −0.22 | 0.0383 | 0.0111 | 0.0098 |
| −0.20 | 0.0350 | 0.0094 | 0.0085 |
| −0.18 | 0.0310 | 0.0078 | 0.0072 |
| −0.16 | 0.0265 | 0.0062 | 0.0059 |
| −0.14 | 0.0217 | 0.0049 | 0.0047 |
| −0.12 | 0.0169 | 0.0037 | 0.0035 |
| −0.10 | 0.0123 | 0.0026 | 0.0025 |
| −0.08 | 0.0082 | 0.0017 | 0.0017 |
| −0.06 | 0.0048 | 0.0010 | 0.0010 |
| −0.04 | 0.0022 | 0.0004 | 0.0004 |
| −0.02 | 0.0006 | 0.0001 | 0.0001 |
| 0.00 | 0.0000 | 0.0000 | 0.0000 |
| 0.02 | 0.0006 | 0.0001 | 0.0001 |
| 0.04 | 0.0022 | 0.0004 | 0.0004 |
| 0.06 | 0.0048 | 0.0010 | 0.0010 |
| 0.08 | 0.0082 | 0.0017 | 0.0017 |
| 0.10 | 0.0123 | 0.0026 | 0.0025 |
| 0.12 | 0.0169 | 0.0037 | 0.0035 |
| 0.14 | 0.0217 | 0.0049 | 0.0047 |
| 0.16 | 0.0265 | 0.0062 | 0.0059 |
| 0.18 | 0.0310 | 0.0078 | 0.0072 |
| 0.20 | 0.0350 | 0.0094 | 0.0085 |
| 0.22 | 0.0383 | 0.0111 | 0.0098 |
| 0.24 | 0.0409 | 0.0128 | 0.0110 |

Its rises and masses are found in the same way. A rise that is smaller than the fit's miss gives only a rough mass.

| Along | Rise (meV) | Mass (mₑ) |
| --- | --- | --- |
| [0 −1 1] | 2.20 | 2.8 |
| [0 1 1] | 0.40 | 15 |
| [1 0 0] | 0.40 | 15 |

### Effective masses

The mass that counts for conduction averages over every valley and band that the carriers occupy. With one time τ between collisions, σ = ne²τ/m, so the calculated σ/τ and n give the tensor 1/m without any knowledge of τ.

For holes at 300 K, BoltzTraP2 returned these densities and conductivities, with σ/τ in 10¹⁶ S/(m s):

| Fermi level into the band (eV) | Holes per cm³ | xx | xy | xz | yy | yz | zz |
| --- | --- | --- | --- | --- | --- | --- | --- |
| −0.260 | 1.29×10¹⁶ | 0.0116 | −0.0003 | −0.0041 | 0.0004 | 0.0002 | 0.0087 |
| −0.240 | 2.79×10¹⁶ | 0.0252 | −0.0006 | −0.0089 | 0.0008 | 0.0004 | 0.0189 |
| −0.220 | 6.04×10¹⁶ | 0.0547 | −0.0013 | −0.0194 | 0.0017 | 0.0009 | 0.0410 |
| −0.200 | 1.31×10¹⁷ | 0.1185 | −0.0027 | −0.0420 | 0.0037 | 0.0020 | 0.0888 |
| −0.180 | 2.84×10¹⁷ | 0.2569 | −0.0060 | −0.0911 | 0.0081 | 0.0044 | 0.1924 |
| −0.160 | 6.15×10¹⁷ | 0.5566 | −0.0129 | −0.1975 | 0.0175 | 0.0095 | 0.4169 |
| −0.140 | 1.33×10¹⁸ | 1.2053 | −0.0279 | −0.4276 | 0.0379 | 0.0206 | 0.9028 |
| −0.120 | 2.88×10¹⁸ | 2.6073 | −0.0604 | −0.9251 | 0.0820 | 0.0445 | 1.9526 |
| −0.100 | 6.22×10¹⁸ | 5.6273 | −0.1302 | −1.9966 | 0.1766 | 0.0962 | 4.2119 |
| −0.080 | 1.34×10¹⁹ | 12.0848 | −0.2789 | −4.2882 | 0.3775 | 0.2067 | 9.0351 |
| −0.060 | 2.85×10¹⁹ | 25.6842 | −0.5897 | −9.1154 | 0.7946 | 0.4402 | 19.1568 |
| −0.040 | 5.95×10¹⁹ | 53.4555 | −1.2148 | −18.9752 | 1.6226 | 0.9196 | 39.6698 |

Between those rows, the 1.0×10¹⁷ holes per cm³ of a net doping of 10¹⁷ have this σ/τ, in the same unit:

```
    0.090486    -0.002098    -0.032102
   -0.002098     0.002850     0.001545
   -0.032102     0.001545     0.067793
```

Dividing by ne²/mₑ = 0.2818, also in that unit, gives 1/m in 1/mₑ:

```
    0.32111    -0.00745    -0.11392
   -0.00745     0.01011     0.00548
   -0.11392     0.00548     0.24058
```

Its principal masses are 2.5 along [2 0 −1], 6.2 along [1 0 1] and over 30 along [0 1 0]. The conductivity mass of grains side by side is their harmonic mean, 5.25 mₑ. The Fermi level lies 0.207 eV from the edge, inside the gap, where one parabolic band of free electrons would hold 8.36×10¹⁵ per cm³. The density-of-states mass is therefore (1.00×10¹⁷/8.36×10¹⁵)^(2/3) = 5.23 mₑ.

With four different tenths of the k-points left out of the fit, though never the two at the edges, the conductivity mass is 5.224, 5.228, 5.218 and 5.240. Its largest change, 0.028 mₑ, is taken as the error from the sampling.

For electrons at 300 K, BoltzTraP2 returned these densities and conductivities, with σ/τ in 10¹⁶ S/(m s):

| Fermi level into the band (eV) | Electrons per cm³ | xx | xy | xz | yy | yz | zz |
| --- | --- | --- | --- | --- | --- | --- | --- |
| −0.269 | 1.39×10¹⁶ | 0.0003 | 0.0002 | −0.0001 | 0.0019 | −0.0015 | 0.0018 |
| −0.249 | 3.01×10¹⁶ | 0.0007 | 0.0003 | −0.0003 | 0.0042 | −0.0032 | 0.0040 |
| −0.229 | 6.53×10¹⁶ | 0.0015 | 0.0007 | −0.0007 | 0.0091 | −0.0069 | 0.0086 |
| −0.209 | 1.42×10¹⁷ | 0.0032 | 0.0016 | −0.0015 | 0.0196 | −0.0150 | 0.0186 |
| −0.189 | 3.07×10¹⁷ | 0.0069 | 0.0034 | −0.0033 | 0.0425 | −0.0325 | 0.0404 |
| −0.169 | 6.65×10¹⁷ | 0.0150 | 0.0075 | −0.0071 | 0.0921 | −0.0705 | 0.0875 |
| −0.149 | 1.44×10¹⁸ | 0.0324 | 0.0161 | −0.0154 | 0.1993 | −0.1526 | 0.1894 |
| −0.129 | 3.12×10¹⁸ | 0.0701 | 0.0349 | −0.0332 | 0.4309 | −0.3299 | 0.4093 |
| −0.109 | 6.74×10¹⁸ | 0.1509 | 0.0752 | −0.0716 | 0.9281 | −0.7108 | 0.8817 |
| −0.089 | 1.45×10¹⁹ | 0.3224 | 0.1612 | −0.1530 | 1.9851 | −1.5212 | 1.8860 |
| −0.069 | 3.10×10¹⁹ | 0.6774 | 0.3408 | −0.3222 | 4.1818 | −3.2083 | 3.9739 |
| −0.049 | 6.52×10¹⁹ | 1.3758 | 0.7006 | −0.6571 | 8.5372 | −6.5660 | 8.1166 |

Between those rows, the 1.0×10¹⁷ electrons per cm³ of a net doping of 10¹⁷ have this σ/τ, in the same unit:

```
    0.002255     0.001121    -0.001068
    0.001121     0.013852    -0.010603
   -0.001068    -0.010603     0.013157
```

Dividing by ne²/mₑ = 0.2818, also in that unit, gives 1/m in 1/mₑ:

```
    0.00800     0.00398    -0.00379
    0.00398     0.04915    -0.03763
   -0.00379    -0.03763     0.04669
```

Its principal masses are 12 along [0 1 −1], over 30 along [0 1 1] and over 30 along [1 0 0]. The conductivity mass of grains side by side is their harmonic mean, 28.9 mₑ. The Fermi level lies 0.218 eV from the edge, inside the gap, where one parabolic band of free electrons would hold 5.51×10¹⁵ per cm³. The density-of-states mass is therefore (1.00×10¹⁷/5.51×10¹⁵)^(2/3) = 6.91 mₑ.

With four different tenths of the k-points left out of the fit, though never the two at the edges, the conductivity mass is 28.95, 28.95, 28.93 and 28.98. Its largest change, 0.094 mₑ, is taken as the error from the sampling. BoltzTraP2's four fits and sums, for both carriers, took 21 s on 4 CPUs (AMD EPYC).

Hotter carriers reach further from the edge, where a band is no longer a parabola and other valleys begin:

| Carriers | T (K) | Lightest | Middle | Heaviest | Conductivity mass | Density-of-states mass |
| --- | --- | --- | --- | --- | --- | --- |
| holes | 300 | 2.49 | 6.25 | over 30 | 5.25 | 5.23 |
| holes | 600 | 3.58 | 9.97 | over 30 | 7.78 | 4.75 |
| holes | 900 | 5.24 | 15.6 | over 30 | 11.6 | 4.46 |
| electrons | 300 | 11.6 | over 30 | over 30 | 28.9 | 6.91 |
| electrons | 600 | 23.6 | over 30 | over 30 | over 30 | 5.01 |
| electrons | 900 | over 30 | over 30 | over 30 | over 30 | 3.87 |

### The undoped crystal

A band holds carriers as N = 2(m kT/2πħ²)^(3/2) levels at its edge would, with m the density-of-states mass above. Heat then excites nᵢ = √(N_c N_v) exp(−E_g/2kT) of each kind. The gap is 2.139 eV, as these bands have it, and is kept at its value for atoms at rest.

| T (K) | N_c (per cm³) | N_v (per cm³) | E_g/2kT | nᵢ (per cm³) | Fermi level above the valence top (eV) |
| --- | --- | --- | --- | --- | --- |
| 300 | 4.56×10²⁰ | 3.00×10²⁰ | 41.37 | 401 | 1.064 |
| 600 | 7.95×10²⁰ | 7.35×10²⁰ | 20.68 | 7.96×10¹¹ | 1.067 |
| 900 | 9.93×10²⁰ | 1.23×10²¹ | 13.79 | 1.13×10¹⁵ | 1.078 |

### Limits

A mass's error bar is its largest change when a tenth of the k-points is left out of the fit. That covers the sampling alone, and not the functional or the model. Spin–orbit coupling is left out of F2-1, though heavy elements make up much of a band edge in the run that relaxed the cell, so that side's mass is uncertain. Any open shell's filling is the one in which the run settled, and wasn't compared with others. No Boltzmann mobility is given. Moments that heat has disordered would scatter the carriers and change their bands, which this calculation leaves out. Whether the crystal can be doped is a question for its defects.

## Thermoelectric transport in Na4MnSiPt2Pb4CSeF36 (F2)

The bands are VASP's, in r²SCAN, with a Hubbard U where the polymorph has one.

The values are those of one ordering, F2-1, which stands for 96% of the polymorph at 300 K. The other orderings are left out, and so is the scattering by disorder. The bands, and any rates of scattering, are those of the calculation of the carriers.

### From the bands alone

The Seebeck coefficient S is the mean entropy that a carrier takes with it, over its charge. It depends on how the time between collisions changes with energy, and not on its size, so with few carriers, all of one kind, the bands nearly settle it. Rigid bands are filled to each doping. Two simple models show how much it hangs on the scattering: one time for all carriers, and a rate in proportion to the density of states, as sound waves give. σ/τ is the conductivity for each second of that one time. A mean S is tr(σS)/tr σ, in which each direction counts by its conductivity, so off-diagonal terms can put it outside the three entries shown. The second model's rate can turn the sign of S, which is that model's doing and no prediction. Where heat excites about as many carriers as the doping gives, electrons and holes cancel in S, which then hangs on the gap and on the ratio of their times.

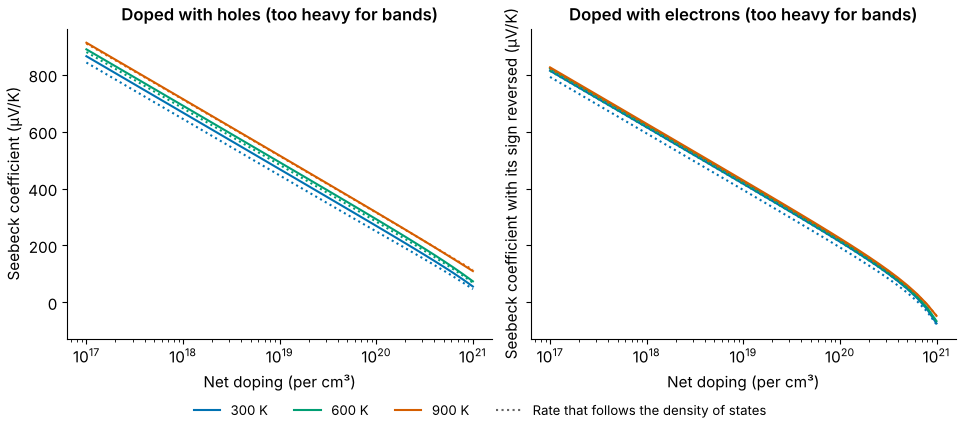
The Seebeck coefficient of Na4MnSiPt2Pb4CSeF36 (F2) from its bands alone, for grains side by side. Solid lines give every carrier the same time between collisions, and dotted ones a rate of scattering in proportion to the density of states. Where the carriers are too heavy for bands, the values are only formal.

With holes, which are too heavy for band transport, so that these are formal values, BoltzTraP2's sums give the following, with S in μV/K:

| T (K) | Net doping per cm³ | Fermi level into the band (eV) | S xx | S yy | S zz | Mean S | Mean S in the second model | σ/τ (S/(m s)) |
| --- | --- | --- | --- | --- | --- | --- | --- | --- |
| 300 | 10¹⁷ | −0.207 | +875 | +836 | +851 | +865 | +843 | 5.37×10¹⁴ |
| 300 | 3×10¹⁷ | −0.179 | +780 | +741 | +757 | +770 | +748 | 1.61×10¹⁵ |
| 300 | 10¹⁸ | −0.147 | +676 | +638 | +653 | +667 | +644 | 5.37×10¹⁵ |
| 300 | 3×10¹⁸ | −0.119 | +581 | +543 | +558 | +572 | +550 | 1.61×10¹⁶ |
| 300 | 10¹⁹ | −0.088 | +478 | +440 | +454 | +468 | +446 | 5.36×10¹⁶ |
| 300 | 3×10¹⁹ | −0.059 | +383 | +346 | +359 | +373 | +352 | 1.60×10¹⁷ |
| 300 | 10²⁰ | −0.025 | +279 | +244 | +254 | +269 | +249 | 5.27×10¹⁷ |
| 300 | 3×10²⁰ | +0.010 | +183 | +155 | +156 | +172 | +156 | 1.52×10¹⁸ |
| 300 | 10²¹ | +0.065 | +67 | +54 | +35 | +56 | +47 | 4.05×10¹⁸ |
| 600 | 10¹⁷ | −0.460 | +896 | +892 | +877 | +889 | +880 | 3.62×10¹⁴ |
| 600 | 3×10¹⁷ | −0.403 | +801 | +797 | +782 | +795 | +785 | 1.09×10¹⁵ |
| 600 | 10¹⁸ | −0.341 | +697 | +694 | +679 | +691 | +682 | 3.62×10¹⁵ |
| 600 | 3×10¹⁸ | −0.284 | +603 | +599 | +584 | +596 | +587 | 1.09×10¹⁶ |
| 600 | 10¹⁹ | −0.222 | +499 | +495 | +480 | +492 | +483 | 3.61×10¹⁶ |
| 600 | 3×10¹⁹ | −0.165 | +404 | +401 | +385 | +397 | +388 | 1.08×10¹⁷ |
| 600 | 10²⁰ | −0.100 | +298 | +297 | +280 | +292 | +284 | 3.53×10¹⁷ |
| 600 | 3×10²⁰ | −0.037 | +199 | +202 | +181 | +194 | +186 | 9.97×10¹⁷ |
| 600 | 10²¹ | +0.047 | +78 | +99 | +61 | +74 | +69 | 2.58×10¹⁸ |
| 900 | 10¹⁷ | −0.730 | +911 | +933 | +905 | +912 | +909 | 2.43×10¹⁴ |
| 900 | 3×10¹⁷ | −0.645 | +817 | +839 | +811 | +818 | +816 | 7.30×10¹⁴ |
| 900 | 10¹⁸ | −0.552 | +713 | +735 | +707 | +714 | +713 | 2.43×10¹⁵ |
| 900 | 3×10¹⁸ | −0.466 | +618 | +640 | +612 | +620 | +618 | 7.30×10¹⁵ |
| 900 | 10¹⁹ | −0.373 | +515 | +537 | +509 | +516 | +514 | 2.43×10¹⁶ |
| 900 | 3×10¹⁹ | −0.287 | +420 | +442 | +414 | +421 | +420 | 7.24×10¹⁶ |
| 900 | 10²⁰ | −0.192 | +315 | +339 | +309 | +316 | +315 | 2.37×10¹⁷ |
| 900 | 3×10²⁰ | −0.101 | +217 | +245 | +213 | +220 | +220 | 6.70×10¹⁷ |
| 900 | 10²¹ | +0.011 | +102 | +147 | +106 | +110 | +114 | 1.78×10¹⁸ |

With four different tenths of the k-points left out of the fit, the mean S at 300 K and 10¹⁹ holes per cm³ is +467.1, +467.5, +467.6 and +467.9.

With electrons, which are too heavy for band transport, so that these are formal values, BoltzTraP2's sums give the following, with S in μV/K:

| T (K) | Net doping per cm³ | Fermi level into the band (eV) | S xx | S yy | S zz | Mean S | Mean S in the second model | σ/τ (S/(m s)) |
| --- | --- | --- | --- | --- | --- | --- | --- | --- |
| 300 | 10¹⁷ | −0.218 | −807 | −808 | −810 | −814 | −792 | 9.75×10¹³ |
| 300 | 3×10¹⁷ | −0.189 | −712 | −713 | −715 | −719 | −698 | 2.93×10¹⁴ |
| 300 | 10¹⁸ | −0.158 | −609 | −609 | −611 | −615 | −594 | 9.75×10¹⁴ |
| 300 | 3×10¹⁸ | −0.130 | −514 | −514 | −516 | −521 | −499 | 2.92×10¹⁵ |
| 300 | 10¹⁹ | −0.099 | −410 | −410 | −412 | −417 | −395 | 9.67×10¹⁵ |
| 300 | 3×10¹⁹ | −0.070 | −314 | −315 | −316 | −321 | −300 | 2.85×10¹⁶ |
| 300 | 10²⁰ | −0.037 | −207 | −207 | −209 | −213 | −193 | 8.94×10¹⁶ |
| 300 | 3×10²⁰ | −0.003 | −102 | −100 | −101 | −106 | −89 | 2.21×10¹⁷ |
| 300 | 10²¹ | +0.055 | +74 | +81 | +80 | +74 | +77 | 2.67×10¹⁷ |
| 600 | 10¹⁷ | −0.464 | −819 | −818 | −819 | −822 | −813 | 4.76×10¹³ |
| 600 | 3×10¹⁷ | −0.408 | −725 | −724 | −725 | −727 | −719 | 1.43×10¹⁴ |
| 600 | 10¹⁸ | −0.345 | −621 | −620 | −621 | −623 | −615 | 4.75×10¹⁴ |
| 600 | 3×10¹⁸ | −0.288 | −526 | −525 | −526 | −528 | −520 | 1.42×10¹⁵ |
| 600 | 10¹⁹ | −0.226 | −422 | −421 | −422 | −424 | −416 | 4.72×10¹⁵ |
| 600 | 3×10¹⁹ | −0.168 | −326 | −325 | −326 | −328 | −320 | 1.39×10¹⁶ |
| 600 | 10²⁰ | −0.103 | −218 | −217 | −218 | −221 | −213 | 4.40×10¹⁶ |
| 600 | 3×10²⁰ | −0.038 | −111 | −109 | −110 | −113 | −106 | 1.11×10¹⁷ |
| 600 | 10²¹ | +0.071 | +66 | +70 | +66 | +66 | +67 | 1.44×10¹⁷ |
| 900 | 10¹⁷ | −0.714 | −825 | −823 | −825 | −826 | −821 | 3.06×10¹³ |
| 900 | 3×10¹⁷ | −0.629 | −730 | −729 | −731 | −731 | −727 | 9.18×10¹³ |
| 900 | 10¹⁸ | −0.535 | −627 | −625 | −627 | −628 | −623 | 3.06×10¹⁴ |
| 900 | 3×10¹⁸ | −0.450 | −532 | −530 | −532 | −533 | −528 | 9.16×10¹⁴ |
| 900 | 10¹⁹ | −0.356 | −428 | −426 | −428 | −429 | −424 | 3.04×10¹⁵ |
| 900 | 3×10¹⁹ | −0.270 | −332 | −330 | −332 | −333 | −329 | 8.98×10¹⁵ |
| 900 | 10²⁰ | −0.173 | −224 | −223 | −225 | −225 | −221 | 2.84×10¹⁶ |
| 900 | 3×10²⁰ | −0.076 | −118 | −115 | −118 | −118 | −115 | 7.22×10¹⁶ |
| 900 | 10²¹ | +0.076 | +45 | +51 | +41 | +47 | +47 | 1.03×10¹⁷ |

With four different tenths of the k-points left out of the fit, the mean S at 300 K and 10¹⁹ electrons per cm³ is −416.5, −416.5, −416.5 and −416.6.

### Limits

The error bar on a Seebeck coefficient from the bands alone is its largest change when a tenth of the k-points is left out of the fit. That covers the sampling alone, and not the functional or the model. Spin–orbit coupling is left out of F2-1, though heavy elements make up much of a band edge in the run that relaxed the cell, so that side's mass is uncertain. U − J is 2.5 eV on Mn d, as fixed by matching HSE06's moment in this compound. The moments were started parallel, which needn't be the lowest order, and the cell ended with 3.0 μB. That state is kept at every temperature. That parts the two spins' edges by 5 meV for holes and 717 meV for electrons. Once heat disorders the moments both spins would count alike, which can double a band's effective density of states and add up to (k/e) ln 2 to the size of its Seebeck coefficient. Any open shell's filling is the one in which the run settled, and wasn't compared with others. No power factor is given. Moments that heat has disordered would scatter the carriers and change their bands, which this calculation leaves out. The holes are so heavy that they may hop, and the Seebeck coefficient of a band then doesn't apply. The electrons are so heavy that they may hop, and the Seebeck coefficient of a band then doesn't apply. The bands are taken as rigid, and as they are at 0 K. Whether the crystal can be doped so far, or survives these temperatures, isn't decided here.
